# Simulated properties of CsRbZn3AuH9, polymorph S148

The nominal charges in CsRbZn3AuH9 are Cs +1, Rb +1, Zn +2, Au +1 and H -1. A structure search gave the polymorphs and their orderings their names. “The learned potential” is the interatomic potential of that search. Our DFT code, like VASP, is a plane-wave DFT code. These logs supplement a report on the compound, whose other calculations supply the inputs that aren't derived here.

S148, an ordered state, as relaxed in r²SCAN+rVV10 with no U, in fractional coordinates:
P1; a 7.145, b 7.837, c 9.185, α 87.0, β 73.9, γ 87.0
Cs 0.905 0.713 0.108
Cs 0.210 0.682 0.579
Rb 0.896 0.210 0.984
Rb 0.597 0.228 0.501
Zn 0.378 0.940 0.827
Zn 0.613 0.689 0.790
Zn 0.358 0.477 0.918
Zn 0.427 0.985 0.254
Zn 0.444 0.438 0.165
Zn 0.181 0.228 0.287
H 0.890 0.402 0.654
H 0.862 0.840 0.450
H 0.925 0.055 0.655
H 0.949 0.887 0.404
H 0.964 0.347 0.600
H 0.830 0.015 0.695
H 0.546 0.852 0.672
H 0.527 0.512 0.734
H 0.165 0.960 0.804
H 0.251 0.069 0.407
H 0.265 0.407 0.342
H 0.637 0.982 0.283
H 0.483 0.150 0.819
H 0.834 0.678 0.789
H 0.152 0.476 0.878
H 0.346 0.767 0.258
H 0.959 0.234 0.290
H 0.645 0.426 0.214
Au 0.406 0.160 0.016
Au 0.404 0.758 0.063
Cs has 7 or 12 H at 2.84–3.45 Å (uncounted ones from 3.46); Rb has 8 or 11 H at 2.77–3.34 Å (uncounted ones from 3.33); Zn has 2 or 3 H at 1.57–1.84 Å; Au has 1 H at 1.73–1.74 Å; H–H contacts of 0.75 Å.
By those neighbours, the Cs polyhedra share edges and faces with one another and form chains; the Rb polyhedra share faces with one another and form chains; the Zn polyhedra share corners with one another and form isolated groups; no two Au share an anion. All the bonds between cations and anions together form a three-dimensional network.

A calculation below may use another cell or other axes, or relax the structure again.

## Charges and bonding of CsRbZn3AuH9 in polymorph S148

It is one ordered structure, in space group P1.

Bader's analysis divides space at the surfaces across which the electron density has no gradient, so that each nucleus has a basin. The basins were found in the density of all electrons, rebuilt from the projector-augmented waves, with the weights of Yu and Trinkle in critic2. The smooth valence density was then added up in them, since a grid can't resolve the cusps at the nuclei.

The cell has 30 atoms, and these vectors in Å, which fix the axes x, y and z and all fractional coordinates: a₁ = (7.1446, -0.0274, -0.0061); a₂ = (0.4351, 7.8246, -0.0536); a₃ = (2.5525, 0.3931, 8.8146). The density is that of r²SCAN+rVV10 in VASP at 600 eV, on a 4×3×3 mesh of k-points, and is tabulated on a grid of 120×144×160 points.

```
       N       E                     dE             d eps       ncg     rms          rms(c)
DAV:   1    -0.300595726704E+03   -0.30060E+03   -0.92354E+00  7024   0.707E+01    0.355E+01
DAV:   2    -0.299576360630E+03    0.10194E+01   -0.32871E+00  6784   0.467E+01    0.240E+01
DAV:   3    -0.299692264379E+03   -0.11590E+00   -0.23337E+00  7120   0.291E+01    0.436E+00
DAV:   4    -0.299559018148E+03    0.13325E+00   -0.83450E-01  7152   0.296E+01    0.418E+00
DAV:   5    -0.299573911704E+03   -0.14894E-01   -0.19710E-01  7416   0.632E+00    0.885E-01
DAV:   6    -0.299573472996E+03    0.43871E-03   -0.38806E-02  8112   0.311E+00    0.203E+00
DAV:   7    -0.299574888424E+03   -0.14154E-02   -0.14536E-02  7304   0.105E+00    0.208E+00
DAV:   8    -0.299575245296E+03   -0.35687E-03   -0.26043E-03  7560   0.205E+00    0.150E+00
DAV:   9    -0.299577722686E+03   -0.24774E-02   -0.53990E-03  7840   0.235E+00    0.271E+00
DAV:  10    -0.299577572838E+03    0.14985E-03   -0.16005E-03  7520   0.338E-01    0.282E+00
DAV:  11    -0.299575754828E+03    0.18180E-02   -0.15670E-03  6704   0.164E+00    0.258E+00
DAV:  12    -0.299578984421E+03   -0.32296E-02   -0.38182E-03  6384   0.271E+00    0.343E+00
DAV:  13    -0.299574593693E+03    0.43907E-02   -0.91867E-03  6480   0.415E+00    0.209E+00
DAV:  14    -0.299605423930E+03   -0.30830E-01   -0.17131E-01  6768   0.158E+01    0.400E+00
DAV:  15    -0.299632954715E+03   -0.27531E-01   -0.95313E-02  8360   0.478E+00    0.652E+00
DAV:  16    -0.299634556627E+03   -0.16019E-02   -0.57983E-03  7240   0.707E-01    0.688E+00
DAV:  17    -0.299636048752E+03   -0.14921E-02   -0.47283E-04  7432   0.252E-01    0.712E+00
DAV:  18    -0.299635827556E+03    0.22120E-03   -0.72017E-05  5936   0.112E-01    0.713E+00
DAV:  19    -0.299631883606E+03    0.39439E-02   -0.24873E-04  6472   0.520E-01    0.690E+00
DAV:  20    -0.299602173361E+03    0.29710E-01   -0.19419E-02  6616   0.536E+00    0.512E+00
DAV:  21    -0.299581603459E+03    0.20570E-01   -0.41672E-02  8040   0.612E+00    0.227E+00
DAV:  22    -0.299581152558E+03    0.45090E-03   -0.12072E-02  7888   0.137E+00    0.209E+00
DAV:  23    -0.299577638346E+03    0.35142E-02   -0.28762E-03  7152   0.191E+00    0.137E+00
DAV:  24    -0.299577686405E+03   -0.48059E-04   -0.14415E-03  7096   0.369E-01    0.132E+00
DAV:  25    -0.299577306307E+03    0.38010E-03   -0.56978E-05  5880   0.250E-01    0.117E+00
DAV:  26    -0.299576780256E+03    0.52605E-03   -0.19536E-04  5440   0.514E-01    0.112E+00
DAV:  27    -0.299575997410E+03    0.78285E-03   -0.71138E-04  5976   0.101E+00    0.105E+00
DAV:  28    -0.299575545423E+03    0.45199E-03   -0.71275E-04  7552   0.507E-01    0.889E-01
DAV:  29    -0.299575483301E+03    0.62121E-04   -0.82697E-05  5136   0.107E-01    0.840E-01
DAV:  30    -0.299575027908E+03    0.45539E-03   -0.41594E-04  6480   0.699E-01    0.545E-01
DAV:  31    -0.299574817119E+03    0.21079E-03   -0.50927E-04  8144   0.481E-01    0.303E-01
DAV:  32    -0.299574717407E+03    0.99711E-04   -0.31211E-04  7312   0.483E-01    0.505E-02
DAV:  33    -0.299574713829E+03    0.35785E-05   -0.12602E-04  6888   0.184E-01    0.863E-02
DAV:  34    -0.299574717195E+03   -0.33659E-05   -0.17844E-05  3648   0.936E-02
   1 F= -.29957472E+03 E0= -.29957472E+03  d E =-.231583E-24
```

This is critic2's table, with the atoms in order of atomic number. Volumes are in bohr³, each of 0.14818 Å³. The last column has the valence electrons in each basin, and the columns cp, ncp and mult, which label the sites, aren't used. Nor are Pop and Lap, the sums of the whole density and its Laplacian, which the cusps spoil.

```
* Integrated atomic properties
# Integrable properties 1 to 4
# Id   cp   ncp   Name  Z   mult     Volume            Pop             Lap          electrons
  1    1    1      H    1   --   6.28929704E+01  9.99870424E-01 -1.78757645E-02  9.99821939E-01
  2    2    2      H    1   --   6.92844658E+01  1.01797976E+00 -4.05401587E-03  1.01795697E+00
  3    3    3      H    1   --   5.96553159E+01  1.02054462E+00 -1.00433378E-01  1.02051203E+00
  4    4    4      H    1   --   5.66338355E+01  1.00897564E+00  1.28652311E-02  1.00896107E+00
  5    5    5      H    1   --   6.76646308E+01  1.03171576E+00 -1.45872048E-01  1.03173291E+00
  6    6    6      H    1   --   5.53227951E+01  1.00863146E+00 -1.65053032E-04  1.00865647E+00
  7    7    7      H    1   --   7.47228149E+01  1.45174902E+00  2.08856413E-02  1.45074418E+00
  8    8    8      H    1   --   8.11524370E+01  1.47622168E+00 -8.51603055E-02  1.47508525E+00
  9    9    9      H    1   --   9.18654176E+01  1.46171086E+00 -1.36641571E-02  1.46097581E+00
  10   10   10     H    1   --   7.85806664E+01  1.45259267E+00 -8.39062905E-02  1.45160142E+00
  11   11   11     H    1   --   7.98843638E+01  1.47184514E+00  6.03691225E-03  1.47069911E+00
  12   12   12     H    1   --   8.72954818E+01  1.46619909E+00 -1.58903819E+00  1.46544411E+00
  13   13   13     H    1   --   6.08315312E+01  1.29599570E+00 -7.73926438E-02  1.29574963E+00
  14   14   14     H    1   --   8.31304552E+01  1.44474087E+00 -2.64853574E-01  1.44371151E+00
  15   15   15     H    1   --   8.73436145E+01  1.48903814E+00 -2.52405480E-01  1.48818786E+00
  16   16   16     H    1   --   5.79663035E+01  1.28970536E+00 -6.73876152E-01  1.28945333E+00
  17   17   17     H    1   --   9.43340816E+01  1.45568859E+00 -3.00414782E-01  1.45470956E+00
  18   18   18     H    1   --   9.26174825E+01  1.49251644E+00  8.12944207E-02  1.49164919E+00
  19   19   19     Zn   30  --   1.07016161E+02  2.82279258E+01  6.63139867E-02  1.14333767E+01
  20   20   20     Zn   30  --   1.14841727E+02  2.84200211E+01 -4.17577403E-01  1.14144041E+01
  21   21   21     Zn   30  --   1.09379024E+02  2.98088538E+01  6.03556173E-01  1.15049046E+01
  22   22   22     Zn   30  --   1.06514527E+02  2.93305388E+01  1.72374645E+00  1.14273121E+01
  23   23   23     Zn   30  --   1.10239271E+02  2.85835383E+01 -6.15924993E-01  1.15100780E+01
  24   24   24     Zn   30  --   1.14647589E+02  2.98305335E+01  7.65148782E-01  1.14115182E+01
  25   25   25     Rb   37  --   2.01473454E+02  3.47301864E+01 -4.33273920E-01  8.15926771E+00
  26   26   26     Rb   37  --   2.09065841E+02  3.59032762E+01  6.48063608E-02  8.16041403E+00
  27   27   27     Cs   55  --   2.70864456E+02  5.24090663E+01  4.67519003E-01  8.18171310E+00
  28   28   28     Cs   55  --   2.63290460E+02  5.28661944E+01 -1.64134247E-01  8.18826545E+00
  29   29   29     Au   79  --   1.92024084E+02  7.72526478E+01  1.23303964E-01  1.96459269E+01
  30   30   30     Au   79  --   1.87401657E+02  7.72543544E+01  1.30454547E+00  1.96371670E+01
------------------------------------------------------------------------------------------------
  Sum                            3.32793691E+03  5.27952858E+02 -1.98647765E-11  1.64000000E+02
```

critic2 took 7.2 s, reading the grids included, with 16 threads (AMD EPYC).

The basins hold 164.000 of the cell's 164 valence electrons, and fill 493.15 of its 493.15 Å³. An atom's charge is the valence count that the calculation gives it, less the electrons N in its basin. Its radius is that of a sphere of the basin's volume.

| Site | Atoms | Fractional position | Valence | N | Charge (e) | Volume (Å³) | Radius (Å) |
| --- | --- | --- | --- | --- | --- | --- | --- |
| Cs1 | 1 | 0.905 0.713 0.108 | 9 | 8.182 | +0.818 | 40.14 | 2.12 |
| Cs2 | 1 | 0.210 0.682 0.579 | 9 | 8.188 | +0.812 | 39.02 | 2.10 |
| Rb1 | 1 | 0.896 0.210 0.984 | 9 | 8.159 | +0.841 | 29.86 | 1.92 |
| Rb2 | 1 | 0.597 0.228 0.501 | 9 | 8.160 | +0.840 | 30.98 | 1.95 |
| Zn1 | 1 | 0.378 0.940 0.827 | 12 | 11.433 | +0.567 | 15.86 | 1.56 |
| Zn2 | 1 | 0.613 0.689 0.790 | 12 | 11.414 | +0.586 | 17.02 | 1.60 |
| Zn3 | 1 | 0.358 0.477 0.918 | 12 | 11.505 | +0.495 | 16.21 | 1.57 |
| Zn4 | 1 | 0.427 0.985 0.254 | 12 | 11.427 | +0.573 | 15.78 | 1.56 |
| Zn5 | 1 | 0.444 0.438 0.165 | 12 | 11.510 | +0.490 | 16.34 | 1.57 |
| Zn6 | 1 | 0.181 0.228 0.287 | 12 | 11.412 | +0.588 | 16.99 | 1.59 |
| H1 | 1 | 0.890 0.402 0.654 | 1 | 1.000 | 0.000 | 9.32 | 1.31 |
| H2 | 1 | 0.863 0.840 0.450 | 1 | 1.018 | -0.018 | 10.27 | 1.35 |
| H3 | 1 | 0.925 0.055 0.655 | 1 | 1.020 | -0.020 | 8.84 | 1.28 |
| H4 | 1 | 0.949 0.887 0.404 | 1 | 1.009 | -0.009 | 8.39 | 1.26 |
| H5 | 1 | 0.964 0.347 0.600 | 1 | 1.032 | -0.032 | 10.03 | 1.34 |
| H6 | 1 | 0.830 0.015 0.695 | 1 | 1.009 | -0.009 | 8.20 | 1.25 |
| H7 | 1 | 0.546 0.852 0.672 | 1 | 1.451 | -0.451 | 11.07 | 1.38 |
| H8 | 1 | 0.527 0.512 0.734 | 1 | 1.475 | -0.475 | 12.03 | 1.42 |
| H9 | 1 | 0.165 0.960 0.804 | 1 | 1.461 | -0.461 | 13.61 | 1.48 |
| H10 | 1 | 0.251 0.069 0.407 | 1 | 1.452 | -0.452 | 11.64 | 1.41 |
| H11 | 1 | 0.265 0.407 0.342 | 1 | 1.471 | -0.471 | 11.84 | 1.41 |
| H12 | 1 | 0.637 0.982 0.283 | 1 | 1.465 | -0.465 | 12.94 | 1.46 |
| H13 | 1 | 0.483 0.150 0.819 | 1 | 1.296 | -0.296 | 9.01 | 1.29 |
| H14 | 1 | 0.834 0.678 0.789 | 1 | 1.444 | -0.444 | 12.32 | 1.43 |
| H15 | 1 | 0.152 0.476 0.878 | 1 | 1.488 | -0.488 | 12.94 | 1.46 |
| H16 | 1 | 0.346 0.767 0.258 | 1 | 1.290 | -0.290 | 8.59 | 1.27 |
| H17 | 1 | 0.959 0.234 0.290 | 1 | 1.455 | -0.455 | 13.98 | 1.49 |
| H18 | 1 | 0.645 0.426 0.214 | 1 | 1.492 | -0.492 | 13.72 | 1.49 |
| Au1 | 1 | 0.406 0.160 0.016 | 19 | 19.646 | -0.646 | 28.46 | 1.89 |
| Au2 | 1 | 0.404 0.758 0.063 | 19 | 19.637 | -0.637 | 27.77 | 1.88 |

For an error bar the charges were found again in r²SCAN with lighter settings: 500 eV, a 2×2×2 mesh, a grid of 100×108×128 points and no rVV10.

```
* Integrated atomic properties
# Integrable properties 1 to 4
# Id   cp   ncp   Name  Z   mult     Volume            Pop             Lap          electrons
  1    1    1      H    1   --   6.26249010E+01  9.95460299E-01  2.48466852E-02  9.95232680E-01
  2    2    2      H    1   --   7.00471164E+01  1.02809600E+00 -2.13006142E-01  1.02777619E+00
  3    3    3      H    1   --   6.04380791E+01  1.03862417E+00  3.70618204E-01  1.03871457E+00
  4    4    4      H    1   --   5.61830967E+01  9.96969153E-01 -1.86453110E-02  9.96647019E-01
  5    5    5      H    1   --   6.76722109E+01  1.03395331E+00 -9.43628626E-02  1.03379793E+00
  6    6    6      H    1   --   5.43979449E+01  9.89110751E-01  2.49559609E-02  9.89031083E-01
  7    7    7      H    1   --   7.46211925E+01  1.44253972E+00  1.05692070E-01  1.44137607E+00
  8    8    8      H    1   --   8.05572824E+01  1.47134009E+00  2.16803907E-02  1.47018209E+00
  9    9    9      H    1   --   9.24410802E+01  1.46465255E+00  4.99970053E-01  1.46385455E+00
  10   10   10     H    1   --   7.83400251E+01  1.44331611E+00 -1.14024998E-01  1.44228143E+00
  11   11   11     H    1   --   7.91239740E+01  1.46607475E+00 -3.18243522E-03  1.46493919E+00
  12   12   12     H    1   --   8.77218209E+01  1.46846749E+00  2.68166960E-01  1.46769163E+00
  13   13   13     H    1   --   6.05453498E+01  1.29767595E+00 -3.03158872E-01  1.29740274E+00
  14   14   14     H    1   --   8.37515580E+01  1.44691306E+00 -4.82614381E-01  1.44595306E+00
  15   15   15     H    1   --   8.72418392E+01  1.48736468E+00  2.34887331E-01  1.48670897E+00
  16   16   16     H    1   --   5.74975725E+01  1.28999464E+00  4.51732103E-02  1.28953078E+00
  17   17   17     H    1   --   9.51203845E+01  1.45771179E+00  6.69480193E-01  1.45695105E+00
  18   18   18     H    1   --   9.23388719E+01  1.49082695E+00 -1.07668449E-01  1.49010185E+00
  19   19   19     Zn   30  --   1.07074896E+02  2.82385309E+01 -3.85098048E-01  1.14440319E+01
  20   20   20     Zn   30  --   1.15030442E+02  2.81775720E+01 -3.02386073E-01  1.14147902E+01
  21   21   21     Zn   30  --   1.08359071E+02  2.79717947E+01  6.35617327E-02  1.14888893E+01
  22   22   22     Zn   30  --   1.06525976E+02  2.79447830E+01 -2.89177079E-01  1.14374769E+01
  23   23   23     Zn   30  --   1.09312197E+02  2.82167434E+01  1.50752611E-01  1.14966317E+01
  24   24   24     Zn   30  --   1.15068692E+02  2.86086414E+01  1.10758546E-01  1.14140254E+01
  25   25   25     Rb   37  --   2.01771497E+02  3.47296437E+01 -2.55661748E-01  8.15945246E+00
  26   26   26     Rb   37  --   2.09391830E+02  3.49625820E+01  1.05585436E-01  8.15806304E+00
  27   27   27     Cs   55  --   2.71222003E+02  5.30981796E+01  1.35180816E+00  8.18221992E+00
  28   28   28     Cs   55  --   2.63337880E+02  5.38889582E+01 -6.78932546E-02  8.18554796E+00
  29   29   29     Au   79  --   1.92245031E+02  7.64534163E+01 -2.78683679E-01  1.96627575E+01
  30   30   30     Au   79  --   1.87933098E+02  7.84009086E+01 -1.13237421E+00  1.96579382E+01
------------------------------------------------------------------------------------------------
  Sum                            3.32793691E+03  5.24000845E+02 -2.50575116E-11  1.63999997E+02
```

critic2 took 2.6 s, reading the grids included, with 16 threads (Intel(R) Xeon(R) Processor).

Then they were found with those settings in the hybrid HSE06.

```
       N       E                     dE             d eps       ncg     rms          rms(c)
DAV:   1    -0.946686539468E+02   -0.94669E+02   -0.22775E+00  2865   0.414E+01    0.156E+01
DAV:   2    -0.947553747848E+02   -0.86721E-01   -0.96054E-01  2880   0.663E+00    0.167E+01
DAV:   3    -0.947490503449E+02    0.63244E-02   -0.56413E-02  2880   0.409E+00    0.129E+01
DAV:   4    -0.947487750268E+02    0.27532E-03   -0.16546E-02  3090   0.173E+00    0.986E+00
DAV:   5    -0.947488796311E+02   -0.10460E-03   -0.17699E-03  2175   0.423E-01    0.752E+00
DAV:   6    -0.947488496197E+02    0.30011E-04   -0.96109E-04  1545   0.198E-01    0.570E+00
DAV:   7    -0.947488312980E+02    0.18322E-04   -0.25655E-04  1290   0.126E-01    0.430E+00
DAV:   8    -0.947488253386E+02    0.59594E-05   -0.21775E-04  1200   0.133E-01    0.325E+00
DAV:   9    -0.947488317037E+02   -0.63651E-05   -0.18248E-04  1290   0.130E-01    0.247E+00
DAV:  10    -0.947488409187E+02   -0.92150E-05   -0.13663E-04  1200   0.119E-01    0.187E+00
DAV:  11    -0.947488496759E+02   -0.87572E-05   -0.95275E-05  1200   0.125E-01    0.143E+00
DAV:  12    -0.947488581657E+02   -0.84898E-05   -0.78969E-05  1200   0.103E-01    0.109E+00
DAV:  13    -0.947488653616E+02   -0.71960E-05   -0.58319E-05  1200   0.101E-01    0.831E-01
DAV:  14    -0.947488709746E+02   -0.56129E-05   -0.44100E-05  1200   0.899E-02
   1 F= -.94748871E+02 E0= -.94748871E+02  d E =-.669482E-43
```

```
* Integrated atomic properties
# Integrable properties 1 to 4
# Id   cp   ncp   Name  Z   mult     Volume            Pop             Lap          electrons
  1    1    1      H    1   --   6.26901377E+01  9.94421390E-01  2.57352504E-02  9.94542677E-01
  2    2    2      H    1   --   7.03217992E+01  1.02737795E+00 -1.98619068E-01  1.02759428E+00
  3    3    3      H    1   --   6.03967449E+01  1.03776292E+00  3.76927293E-01  1.03791761E+00
  4    4    4      H    1   --   5.62168761E+01  9.96552361E-01 -1.76131788E-02  9.96593628E-01
  5    5    5      H    1   --   6.79183795E+01  1.03363475E+00 -1.01322314E-01  1.03387198E+00
  6    6    6      H    1   --   5.43848429E+01  9.89097280E-01  2.51884861E-02  9.89088511E-01
  7    7    7      H    1   --   7.50607848E+01  1.44558535E+00  1.33192853E-01  1.44455448E+00
  8    8    8      H    1   --   8.09122070E+01  1.47380555E+00  6.81348405E-03  1.47278206E+00
  9    9    9      H    1   --   9.31124280E+01  1.47002514E+00  4.89356117E-01  1.46904979E+00
  10   10   10     H    1   --   7.87520876E+01  1.44613743E+00 -1.29672452E-01  1.44515444E+00
  11   11   11     H    1   --   7.95055519E+01  1.46860771E+00 -6.87265606E-03  1.46753154E+00
  12   12   12     H    1   --   8.83011703E+01  1.47350312E+00  2.70108403E-01  1.47248649E+00
  13   13   13     H    1   --   6.08024333E+01  1.29702789E+00 -3.50356247E-01  1.29660935E+00
  14   14   14     H    1   --   8.44645306E+01  1.45248714E+00 -4.00246296E-01  1.45144604E+00
  15   15   15     H    1   --   8.76806441E+01  1.49161285E+00  2.29943364E-01  1.49061967E+00
  16   16   16     H    1   --   5.78214879E+01  1.28966994E+00 -8.82888741E-02  1.28922567E+00
  17   17   17     H    1   --   9.57585321E+01  1.46318615E+00  7.48116610E-01  1.46219412E+00
  18   18   18     H    1   --   9.27628227E+01  1.49495285E+00 -1.13841119E-01  1.49396227E+00
  19   19   19     Zn   30  --   1.05895935E+02  2.82251872E+01 -3.91147410E-01  1.14305416E+01
  20   20   20     Zn   30  --   1.13434001E+02  2.81631257E+01 -3.51617448E-01  1.14007399E+01
  21   21   21     Zn   30  --   1.07420090E+02  2.79576349E+01  3.85492734E-02  1.14748596E+01
  22   22   22     Zn   30  --   1.05368898E+02  2.79312566E+01 -2.77195423E-01  1.14237991E+01
  23   23   23     Zn   30  --   1.08310683E+02  2.82020690E+01  3.08883529E-02  1.14818709E+01
  24   24   24     Zn   30  --   1.13537522E+02  2.85934198E+01  8.98638305E-03  1.13990231E+01
  25   25   25     Rb   37  --   2.02016815E+02  3.47335526E+01 -3.39400723E-01  8.16185286E+00
  26   26   26     Rb   37  --   2.09731416E+02  3.49667513E+01  1.33520808E-01  8.16248761E+00
  27   27   27     Cs   55  --   2.70816002E+02  5.31006739E+01  1.61755890E+00  8.18425814E+00
  28   28   28     Cs   55  --   2.62722583E+02  5.38914853E+01 -7.29269174E-02  8.18946966E+00
  29   29   29     Au   79  --   1.92919463E+02  7.64698957E+01 -8.88280007E-02  1.96788150E+01
  30   30   30     Au   79  --   1.88900045E+02  7.84199541E+01 -1.20693745E+00  1.96770553E+01
------------------------------------------------------------------------------------------------
  Sum                            3.32793691E+03  5.24000454E+02 -1.05577769E-11  1.63999997E+02
```

The error bar is the root of the sum of the squares of the two changes in each element's mean. It covers the settings and the choice between these two functionals, and not the choice of how to divide space.

| Element | First run (e) | Lighter settings (e) | HSE06 (e) | ± |
| --- | --- | --- | --- | --- |
| Cs | +0.815 | +0.816 | +0.813 | 0.003 |
| Rb | +0.840 | +0.841 | +0.838 | 0.004 |
| Zn | +0.550 | +0.551 | +0.565 | 0.014 |
| H | -0.296 | -0.294 | -0.296 | 0.003 |
| Au | -0.642 | -0.660 | -0.678 | 0.026 |

Hirshfeld's rule divides space otherwise. It shares the density at each point among the atoms in proportion to their free, neutral densities, and usually gives smaller charges. Here it was applied to the smooth valence density of the first run.

```
* Integrated atomic properties
# Integrable properties 1 to 4
# Id   cp   ncp   Name  Z   mult     Volume            Pop             Lap          electrons
  1    1    1      H    1   --   6.10792529E+01  1.00405185E+00 -2.31367966E-03  1.00366583E+00
  2    2    2      H    1   --   6.36403454E+01  1.00233194E+00 -2.20678395E-02  1.00195344E+00
  3    3    3      H    1   --   5.86204906E+01  1.00500144E+00 -2.56788512E-02  1.00475400E+00
  4    4    4      H    1   --   5.85489476E+01  1.00861733E+00  4.37914732E-03  1.00816057E+00
  5    5    5      H    1   --   6.21324867E+01  1.00234874E+00 -3.16342831E-02  1.00199076E+00
  6    6    6      H    1   --   5.59468019E+01  1.00859293E+00  7.34108648E-03  1.00830128E+00
  7    7    7      H    1   --   4.68906945E+01  1.13545454E+00  2.68037542E-01  1.12954756E+00
  8    8    8      H    1   --   4.75872228E+01  1.14774119E+00  2.71578773E-01  1.14166779E+00
  9    9    9      H    1   --   5.54310621E+01  1.17411046E+00  1.92071568E-01  1.16923140E+00
  10   10   10     H    1   --   4.83281773E+01  1.13528114E+00  2.68870193E-01  1.12945196E+00
  11   11   11     H    1   --   4.76864424E+01  1.14781702E+00  2.92141990E-01  1.14158644E+00
  12   12   12     H    1   --   5.39839205E+01  1.17703214E+00  2.04225055E-01  1.17206152E+00
  13   13   13     H    1   --   4.30850312E+01  1.12205820E+00  4.82557957E-01  1.11611579E+00
  14   14   14     H    1   --   5.29782779E+01  1.17306711E+00  2.24125149E-01  1.16760155E+00
  15   15   15     H    1   --   5.33396108E+01  1.19263831E+00  1.84099523E-01  1.18754702E+00
  16   16   16     H    1   --   4.20098405E+01  1.12447325E+00  5.12349202E-01  1.11814618E+00
  17   17   17     H    1   --   5.63486397E+01  1.17185564E+00  2.21431366E-01  1.16668508E+00
  18   18   18     H    1   --   5.46818657E+01  1.19115374E+00  1.77444839E-01  1.18613704E+00
  19   19   19     Zn   30  --   1.32364080E+02  2.86954863E+01 -6.19516843E-01  1.19102421E+01
  20   20   20     Zn   30  --   1.37800973E+02  2.88690348E+01 -8.31383392E-01  1.18734101E+01
  21   21   21     Zn   30  --   1.30873419E+02  3.02157752E+01 -4.13542411E-01  1.19189390E+01
  22   22   22     Zn   30  --   1.32329565E+02  2.98020609E+01 -6.37517352E-01  1.19082543E+01
  23   23   23     Zn   30  --   1.31909495E+02  2.89872156E+01 -4.20788082E-01  1.19211451E+01
  24   24   24     Zn   30  --   1.40864193E+02  3.02785647E+01 -8.45188683E-01  1.18695950E+01
  25   25   25     Rb   37  --   2.76504446E+02  3.52833233E+01  9.79652401E-01  8.70860779E+00
  26   26   26     Rb   37  --   2.93860591E+02  3.64174886E+01  7.73614626E-01  8.67315083E+00
  27   27   27     Cs   55  --   3.39454771E+02  5.29326514E+01  1.09669285E+00  8.70402301E+00
  28   28   28     Cs   55  --   3.40728122E+02  5.33568650E+01  8.58679437E-01  8.67962367E+00
  29   29   29     Au   79  --   1.54932803E+02  7.65854878E+01 -1.58173110E+00  1.89845850E+01
  30   30   30     Au   79  --   1.53995342E+02  7.66052776E+01 -1.58793019E+00  1.89938193E+01
------------------------------------------------------------------------------------------------
  Sum                            3.32793691E+03  5.27952858E+02  6.11155571E-12  1.64000000E+02
```

critic2 took 20.5 s, reading the grids included, with 16 threads (AMD EPYC).

| Element | Valence | Mean N | Hirshfeld charge (e) | Bader charge (e) |
| --- | --- | --- | --- | --- |
| Cs | 9 | 8.692 | +0.308 | +0.815 |
| Rb | 9 | 8.691 | +0.309 | +0.840 |
| Zn | 12 | 11.900 | +0.100 | +0.550 |
| H | 1 | 1.103 | -0.103 | -0.296 |
| Au | 19 | 18.989 | +0.011 | -0.642 |

The nominal charges are oxidation states that were assumed with the composition, and not calculated, so they need not be this structure's. Against them the mean Bader charges are Cs +0.82 for +1 (82%), Rb +0.84 for +1 (84%), Zn +0.55 for +2 (27%), H -0.30 for -1 (30%) and Au -0.64 for +1 (the opposite sign).

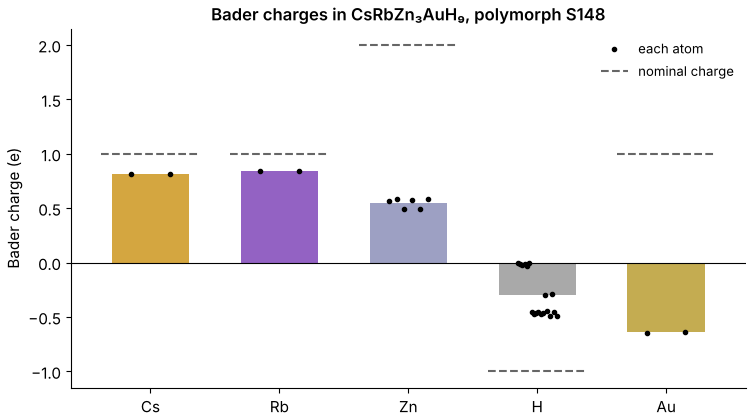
The Bader charge of each atom (dots) and each element's mean (bars), with the assumed nominal charges (dashed).

Neighbours are pairs with no third atom in the sphere that they span, and within 1.2 times either atom's nearest distance, with each distance scaled by the two covalent radii. A contact with under a fifth of the density of the densest one between the same elements is left out, as is one whose line dips twice. Along each pair's straight line the density of all electrons was interpolated, and its least value found. That lies close to the bond critical point of an unbent bond. It is low where closed shells touch, and higher where electrons are shared. Its place divides the distance into two radii.

| Pair | Distance (Å) | In the cell | Least density (e/Å³) | First radius (Å) | Second radius (Å) |
| --- | --- | --- | --- | --- | --- |
| H2–H4 | 0.749 | 1 | 1.824 | 0.37 | 0.37 |
| H3–H6 | 0.749 | 1 | 1.824 | 0.37 | 0.37 |
| H1–H5 | 0.751 | 1 | 1.815 | 0.38 | 0.38 |
| H16–Au2 | 1.731 | 1 | 0.750 | 0.57 | 1.16 |
| H13–Au1 | 1.740 | 1 | 0.737 | 0.57 | 1.17 |
| Zn2–H14 | 1.572 | 1 | 0.731 | 0.97 | 0.60 |
| Zn6–H17 | 1.576 | 1 | 0.722 | 0.98 | 0.60 |
| Zn4–H12 | 1.592 | 1 | 0.702 | 0.97 | 0.62 |
| Zn1–H9 | 1.593 | 1 | 0.699 | 0.99 | 0.61 |
| Zn5–H18 | 1.609 | 1 | 0.674 | 0.98 | 0.63 |
| Zn3–H15 | 1.611 | 1 | 0.672 | 0.98 | 0.63 |
| Zn2–H8 | 1.703 | 1 | 0.547 | 1.02 | 0.68 |
| Zn6–H11 | 1.704 | 1 | 0.546 | 1.02 | 0.68 |
| Zn1–H7 | 1.737 | 1 | 0.516 | 1.04 | 0.69 |
| Zn4–H10 | 1.740 | 1 | 0.512 | 1.04 | 0.70 |
| Zn6–H10 | 1.769 | 1 | 0.479 | 1.06 | 0.71 |
| Zn2–H7 | 1.771 | 1 | 0.478 | 1.06 | 0.71 |
| Zn5–H11 | 1.786 | 1 | 0.460 | 1.05 | 0.73 |
| Zn3–H8 | 1.808 | 1 | 0.442 | 1.07 | 0.74 |
| Zn4–H16 | 1.826 | 1 | 0.432 | 1.08 | 0.75 |
| Zn1–H13 | 1.835 | 1 | 0.427 | 1.08 | 0.75 |
| Zn4–Au1 | 2.559 | 1 | 0.376 | 1.15 | 1.41 |
| Zn1–Au2 | 2.578 | 1 | 0.367 | 1.16 | 1.42 |
| Zn2–Au2 | 2.606 | 1 | 0.362 | 1.15 | 1.46 |
| Zn6–Au1 | 2.626 | 1 | 0.353 | 1.16 | 1.47 |
| Zn3–Au1 | 2.631 | 1 | 0.333 | 1.16 | 1.47 |
| Zn5–Au2 | 2.662 | 1 | 0.318 | 1.17 | 1.49 |
| Zn5–Au1 | 2.696 | 1 | 0.309 | 1.19 | 1.51 |
| Zn3–Au2 | 2.714 | 1 | 0.303 | 1.22 | 1.49 |
| Zn3–Zn5 | 2.509 | 1 | 0.304 | 1.25 | 1.25 |
| Au1–Au2 | 3.159 | 1 | 0.220 | 1.58 | 1.58 |
| Cs1–Au2 | 3.505 | 1 | 0.088 | 1.75 | 1.75 |
| Cs1–Au2 | 3.716 | 1 | 0.059 | 1.86 | 1.86 |
| Cs2–H14 | 2.843 | 1 | 0.090 | 1.73 | 1.11 |
| Cs2–H16 | 2.889 | 1 | 0.082 | 1.79 | 1.10 |
| Cs1–H18 | 2.944 | 1 | 0.081 | 1.77 | 1.18 |
| Cs1–H12 | 2.988 | 1 | 0.076 | 1.79 | 1.20 |
| Cs1–H15 | 3.009 | 1 | 0.078 | 1.78 | 1.23 |
| Cs2–H9 | 3.025 | 1 | 0.075 | 1.78 | 1.24 |
| Cs2–H15 | 3.049 | 1 | 0.070 | 1.80 | 1.25 |
| Cs2–H11 | 3.079 | 1 | 0.060 | 1.85 | 1.23 |
| Cs2–H4 | 3.124 | 1 | 0.049 | 1.87 | 1.25 |
| Cs2–H7 | 3.130 | 1 | 0.062 | 1.85 | 1.28 |
| Cs1–H14 | 3.142 | 1 | 0.055 | 1.85 | 1.29 |
| Cs2–H1 | 3.167 | 1 | 0.045 | 1.90 | 1.27 |
| Cs2–H8 | 3.188 | 1 | 0.056 | 1.88 | 1.31 |
| Cs1–H4 | 3.194 | 1 | 0.042 | 1.92 | 1.28 |
| Cs2–H2 | 3.206 | 1 | 0.047 | 1.89 | 1.31 |
| Cs2–H5 | 3.207 | 1 | 0.045 | 1.89 | 1.31 |
| Cs1–H2 | 3.268 | 1 | 0.042 | 1.93 | 1.34 |
| Cs2–H10 | 3.332 | 1 | 0.042 | 1.93 | 1.40 |
| Cs2–H3 | 3.460 | 1 | 0.022 | 2.08 | 1.38 |
| Rb1–Au1 | 3.472 | 1 | 0.068 | 1.67 | 1.81 |
| Rb1–Au1 | 3.734 | 1 | 0.041 | 1.75 | 1.98 |
| Rb2–H17 | 2.771 | 1 | 0.074 | 1.63 | 1.14 |
| Rb2–H12 | 2.799 | 1 | 0.079 | 1.62 | 1.18 |
| Rb1–H15 | 2.800 | 1 | 0.076 | 1.62 | 1.18 |
| Rb2–H13 | 2.851 | 1 | 0.065 | 1.65 | 1.20 |
| Rb1–H9 | 2.902 | 1 | 0.063 | 1.65 | 1.25 |
| Rb1–H18 | 2.917 | 1 | 0.066 | 1.66 | 1.25 |
| Rb2–H18 | 2.934 | 1 | 0.061 | 1.67 | 1.26 |
| Rb1–H17 | 2.981 | 1 | 0.054 | 1.70 | 1.28 |
| Rb2–H8 | 3.089 | 1 | 0.042 | 1.76 | 1.33 |
| Rb2–H6 | 3.130 | 1 | 0.032 | 1.78 | 1.35 |
| Rb2–H10 | 3.168 | 1 | 0.043 | 1.74 | 1.43 |
| Rb2–H5 | 3.195 | 1 | 0.029 | 1.82 | 1.37 |
| Rb2–H1 | 3.212 | 1 | 0.029 | 1.80 | 1.41 |
| Rb2–H7 | 3.260 | 1 | 0.035 | 1.79 | 1.47 |
| Rb1–H3 | 3.269 | 1 | 0.026 | 1.83 | 1.44 |
| Rb1–H6 | 3.285 | 1 | 0.025 | 1.84 | 1.45 |
| Rb2–H11 | 3.328 | 1 | 0.033 | 1.83 | 1.50 |
| Rb1–H1 | 3.330 | 1 | 0.019 | 1.90 | 1.43 |
| Rb2–H2 | 3.484 | 1 | 0.016 | 1.95 | 1.53 |
| Cs1–Rb1 | 4.003 | 1 | 0.021 | 2.08 | 1.92 |
| Cs2–Rb2 | 4.353 | 1 | 0.012 | 2.31 | 2.05 |

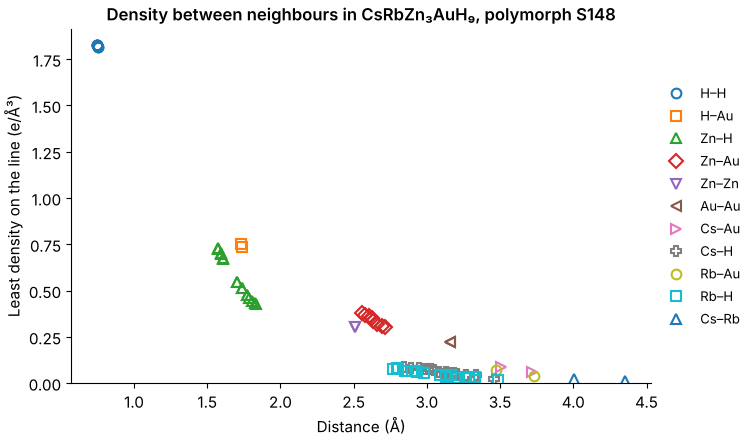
The least electron density on the straight line between each pair of neighbours, against their distance.

This is the density in e/Å³ along the densest contact of each pair of elements, against the share of the way from the first atom to the second.

| Share | H–H, 0.75 Å | H–Au, 1.73 Å | Zn–H, 1.57 Å | Zn–Au, 2.56 Å | Zn–Zn, 2.51 Å | Au–Au, 3.16 Å | Cs–Au, 3.51 Å | Cs–H, 2.84 Å | Rb–Au, 3.47 Å | Rb–H, 2.80 Å | Cs–Rb, 4.00 Å |
| --- | --- | --- | --- | --- | --- | --- | --- | --- | --- | --- | --- |
| 0.15 | 2.36 | 1.2 | 58.5 | 21.7 | 23.1 | 14.7 | 8.66 | 21.6 | 4.22 | 10.4 | 4.58 |
| 0.20 | 2.2 | 0.98 | 37.8 | 7.01 | 7.63 | 5.78 | 2.41 | 5.93 | 2.06 | 3.42 | 1.59 |
| 0.25 | 2.07 | 0.836 | 20.2 | 2.39 | 2.63 | 2.29 | 1.22 | 2.3 | 1.08 | 2.02 | 0.819 |
| 0.30 | 1.97 | 0.76 | 9.99 | 0.998 | 1.09 | 0.997 | 0.677 | 1.31 | 0.512 | 1.2 | 0.398 |
| 0.35 | 1.9 | 0.761 | 4.97 | 0.552 | 0.58 | 0.51 | 0.357 | 0.816 | 0.234 | 0.665 | 0.182 |
| 0.40 | 1.86 | 0.856 | 2.61 | 0.408 | 0.396 | 0.318 | 0.188 | 0.489 | 0.115 | 0.354 | 0.0817 |
| 0.45 | 1.83 | 1.09 | 1.52 | 0.376 | 0.323 | 0.241 | 0.111 | 0.286 | 0.073 | 0.191 | 0.0384 |
| 0.50 | 1.82 | 1.55 | 1.02 | 0.415 | 0.304 | 0.22 | 0.0884 | 0.171 | 0.0718 | 0.113 | 0.0226 |
| 0.55 | 1.83 | 2.42 | 0.808 | 0.531 | 0.323 | 0.242 | 0.106 | 0.112 | 0.102 | 0.0825 | 0.0228 |
| 0.60 | 1.86 | 3.99 | 0.734 | 0.791 | 0.396 | 0.319 | 0.17 | 0.0906 | 0.175 | 0.0818 | 0.0411 |
| 0.65 | 1.9 | 6.73 | 0.743 | 1.36 | 0.579 | 0.511 | 0.314 | 0.0974 | 0.328 | 0.104 | 0.0983 |
| 0.70 | 1.97 | 11.3 | 0.809 | 2.64 | 1.09 | 0.998 | 0.655 | 0.131 | 0.685 | 0.15 | 0.249 |
| 0.75 | 2.07 | 19.3 | 0.93 | 5.53 | 2.63 | 2.29 | 1.53 | 0.197 | 1.59 | 0.228 | 0.62 |
| 0.80 | 2.2 | 43.2 | 1.1 | 11.7 | 7.63 | 5.78 | 3.97 | 0.313 | 4.12 | 0.357 | 1.41 |
| 0.85 | 2.36 | 154 | 1.34 | 28.5 | 23.1 | 14.7 | 10.8 | 0.525 | 11.1 | 0.584 | 2.88 |

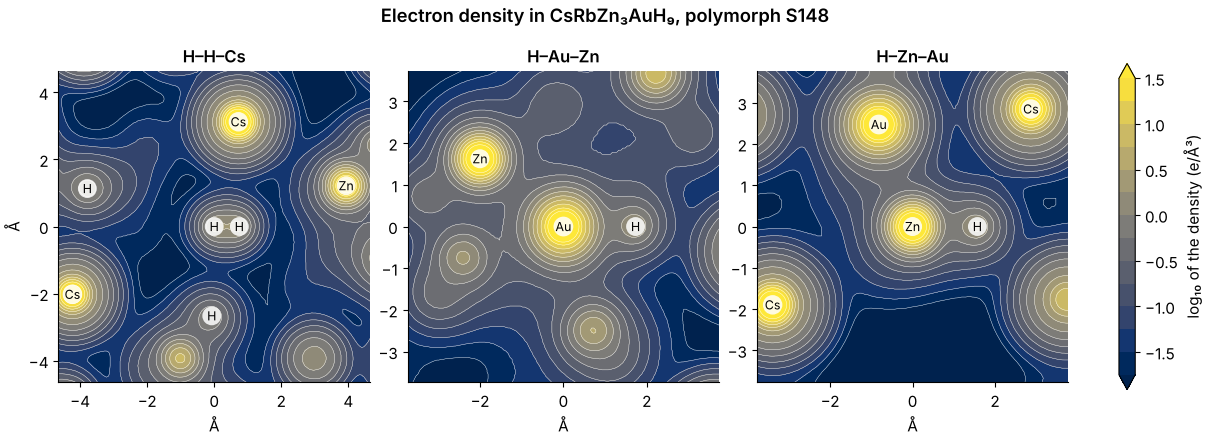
The density of all electrons in planes through H–H–Cs, H–Au–Zn and H–Zn–Au, with contours a quarter of a decade apart. Atoms within 0.35 Å of a plane are labelled.

The electron localisation function, ELF, is near 1 where electrons pair, 0.5 in a uniform gas, and near 0 between closed shells. It was found from the smooth valence orbitals on a grid of 48×48×56 points, so it is only qualitative near a nucleus, and means nothing inside the cores. These are its values along the same lines.

| Share | H–H | H–Au | Zn–H | Zn–Au | Zn–Zn | Au–Au | Cs–Au | Cs–H | Rb–Au | Rb–H | Cs–Rb |
| --- | --- | --- | --- | --- | --- | --- | --- | --- | --- | --- | --- |
| 0.25 | 1.00 | 0.78 | 0.01 | 0.13 | 0.13 | 0.47 | 0.90 | 0.88 | 0.88 | 0.89 | 0.90 |
| 0.30 | 1.00 | 0.56 | 0.04 | 0.20 | 0.20 | 0.34 | 0.87 | 0.90 | 0.80 | 0.89 | 0.85 |
| 0.35 | 1.00 | 0.39 | 0.09 | 0.20 | 0.23 | 0.27 | 0.77 | 0.89 | 0.54 | 0.84 | 0.75 |
| 0.40 | 1.00 | 0.29 | 0.16 | 0.21 | 0.24 | 0.26 | 0.44 | 0.83 | 0.15 | 0.70 | 0.46 |
| 0.45 | 1.00 | 0.29 | 0.23 | 0.29 | 0.31 | 0.28 | 0.11 | 0.69 | 0.03 | 0.37 | 0.09 |
| 0.50 | 1.00 | 0.34 | 0.29 | 0.35 | 0.36 | 0.28 | 0.05 | 0.37 | 0.05 | 0.10 | 0.01 |
| 0.55 | 1.00 | 0.43 | 0.36 | 0.34 | 0.31 | 0.28 | 0.10 | 0.12 | 0.15 | 0.05 | 0.01 |
| 0.60 | 1.00 | 0.52 | 0.47 | 0.34 | 0.24 | 0.26 | 0.23 | 0.07 | 0.29 | 0.08 | 0.07 |
| 0.65 | 1.00 | 0.58 | 0.65 | 0.40 | 0.22 | 0.27 | 0.34 | 0.14 | 0.36 | 0.36 | 0.43 |
| 0.70 | 1.00 | 0.62 | 0.84 | 0.49 | 0.20 | 0.35 | 0.40 | 0.53 | 0.41 | 0.81 | 0.73 |
| 0.75 | 1.00 | 0.63 | 0.95 | 0.58 | 0.13 | 0.47 | 0.48 | 0.92 | 0.49 | 0.97 | 0.85 |

| Pair | Mean ELF where the density is least |
| --- | --- |
| H–H | 1.00 |
| H–Au | 0.45 |
| Zn–H | 0.42 |
| Zn–Au | 0.29 |
| Zn–Zn | 0.36 |
| Au–Au | 0.28 |
| Cs–Au | 0.04 |
| Cs–H | 0.04 |
| Rb–Au | 0.03 |
| Rb–H | 0.03 |
| Cs–Rb | 0.01 |

Its maxima above 0.6 that lie over 0.45 Å from every nucleus mark bonding pairs, lone pairs, or the closed outer shell of an anion or a cation. One this close to a heavy atom can lie inside its core. In a void with almost no density the function is unreliable. Those over 0.5 Å beyond the nearest atom's covalent radius aren't listed. This is the highest beside each site.

| Nearest site | ELF | Fractional position | Distance (Å) | Next nearest | Its distance (Å) |
| --- | --- | --- | --- | --- | --- |
| Cs2 | 0.91 | 0.188 0.688 0.679 | 0.88 | H15 | 2.38 |
| Cs1 | 0.91 | 0.896 0.625 0.054 | 0.89 | H15 | 2.38 |
| Rb1 | 0.90 | 0.917 0.292 0.018 | 0.76 | H15 | 2.33 |
| Rb2 | 0.90 | 0.646 0.188 0.429 | 0.74 | H12 | 2.16 |
| Au1 | 0.64 | 0.354 0.125 0.054 | 0.51 | H13 | 2.10 |
| Au2 | 0.64 | 0.458 0.792 0.036 | 0.48 | H16 | 1.98 |

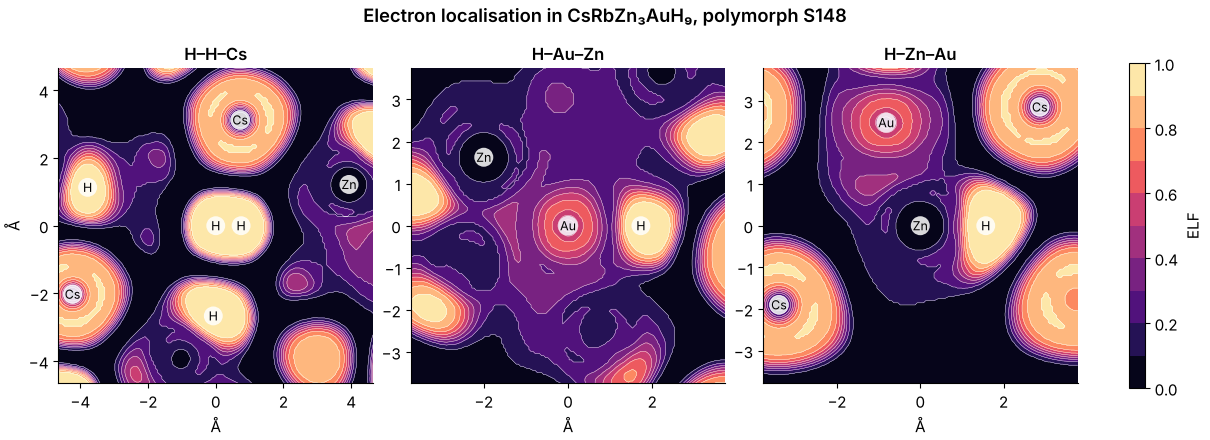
The electron localisation function of the valence electrons in planes through H–H–Cs, H–Au–Zn and H–Zn–Au. Atoms within 0.35 Å of a plane are labelled, and values inside their cores mean nothing. Any specks or ragged edges where the density is low are numerical noise.

VASP averages an electron's electrostatic energy in the smooth density over a small sphere round each nucleus. Between atoms of one element, a lower energy tends to bind the core electrons more tightly. It isn't a core level, which also feels exchange and correlation, and the true shape of the atom's own shells inside its sphere. So calculated core levels can split by more or less. These are VASP's values in eV, with the atoms in order of atomic number.

```
 average (electrostatic) potential at core
       1 -36.3420       2 -36.2258       3 -36.0430       4 -36.2364       5 -36.3296
       6 -36.0519       7 -34.0378       8 -33.9558       9 -33.3166      10 -34.0077
      11 -33.9697      12 -33.3194      13 -34.5860      14 -33.3375      15 -33.1877
      16 -34.7163      17 -33.3549      18 -33.1842      19 -72.2004      20 -72.1825
      21 -72.0246      22 -72.2059      23 -72.0070      24 -72.1845      25 -60.3539
      26 -60.2826      27 -77.3959      28 -77.2207      29 -98.4845      30 -98.4904
```

| Site | Energy at the core (eV) | Below the element's mean (eV) | Madelung potential of the Bader charges (V) | Of the nominal charges (V) |
| --- | --- | --- | --- | --- |
| Cs1 | -77.396 | +0.09 | -5.45 | -3.79 |
| Cs2 | -77.221 | -0.09 | -5.97 | -15.31 |
| Rb1 | -60.354 | +0.04 | -5.84 | -5.50 |
| Rb2 | -60.283 | -0.04 | -6.32 | -15.83 |
| Zn1 | -72.200 | +0.07 | -7.91 | -14.69 |
| Zn2 | -72.183 | +0.05 | -7.66 | -17.42 |
| Zn3 | -72.025 | -0.11 | -6.01 | -5.97 |
| Zn4 | -72.206 | +0.07 | -7.87 | -13.66 |
| Zn5 | -72.007 | -0.13 | -5.99 | -5.35 |
| Zn6 | -72.184 | +0.05 | -7.66 | -16.32 |
| H1 | -36.342 | +1.78 | – | -16.42 |
| H2 | -36.226 | +1.66 | -0.35 | -17.68 |
| H3 | -36.043 | +1.48 | -0.54 | -20.83 |
| H4 | -36.236 | +1.67 | -0.50 | -16.09 |
| H5 | -36.330 | +1.76 | +0.13 | -18.05 |
| H6 | -36.052 | +1.49 | -0.80 | -18.03 |
| H7 | -34.038 | -0.53 | +4.90 | +9.87 |
| H8 | -33.956 | -0.61 | +5.33 | +14.88 |
| H9 | -33.317 | -1.25 | +4.86 | +10.96 |
| H10 | -34.008 | -0.56 | +4.88 | +10.22 |
| H11 | -33.970 | -0.60 | +5.29 | +16.36 |
| H12 | -33.319 | -1.25 | +5.07 | +12.27 |
| H13 | -34.586 | +0.02 | +0.98 | +14.95 |
| H14 | -33.337 | -1.23 | +4.80 | +8.40 |
| H15 | -33.188 | -1.38 | +5.40 | +16.71 |
| H16 | -34.716 | +0.15 | +1.06 | +17.74 |
| H17 | -33.355 | -1.21 | +5.00 | +10.47 |
| H18 | -33.184 | -1.38 | +5.42 | +18.03 |
| Au1 | -98.484 | 0.00 | +4.14 | +6.74 |
| Au2 | -98.490 | 0.00 | +4.11 | +7.19 |

The Madelung potentials are Ewald sums over point charges at the other nuclei. A higher one binds electrons more tightly, but it leaves out the atom's own charge and the shapes of its neighbours, so it need not follow small shifts. Their energy, E = ½ Σ qV, is -1.22 eV per atom with the Bader charges and -3.78 with the nominal ones.

## Inelastic neutron scattering of polymorph S148

The phonons here are calculated in the learned interatomic potential that was used for the structure search.

A neutron that creates a phonon loses that phonon's energy, so the scattering at each momentum transfer Q maps the spectrum. For one mode of angular frequency ω and eigenvector e, the strength is |Σ b·exp(−Q·U·Q/2)·(Q·e)/√m|²·(n + 1)·ħ/(2ω). Σ runs over the primitive cell's N atoms, b is the natural element's coherent scattering length in pymatgen's table, U the atom's mean square displacement, m its mass and n the mode's occupation. The dynamical matrix is taken at Q with the atoms' positions in its phases, so e already holds the phase factor through which the atoms interfere. S(Q, E) is the sum of the strengths in an energy bin, averaged over the directions of Q, and divided by N and by the bin's width. Modes under 0.1 THz are left out.

### Polymorph S148

The phonons are the learned potential's, from a supercell of 360 atoms. In each of 40 shells of Q, 0.25 1/Å thick, 100 vectors were drawn at random. The table gives S(Q, E) in thousandths of fm² per meV and atom, averaged over ranges of Q in 1/Å. Empty rows are skipped. Below the optical modes the scattering comes from few of the vectors, and is the least sure. Warming fills the low modes, but its thermal factor also weakens every one-phonon line, so the warm spectrum can lie under the cold one at high energies.

| Energy (meV) | 20 K, Q 0 to 2 | 20 K, Q 2 to 4 | 20 K, Q 4 to 6 | 20 K, Q 6 to 8 | 20 K, Q 8 to 10 | 300 K, Q 2 to 10 |
| --- | --- | --- | --- | --- | --- | --- |
| 0.0 to 2.6 | 17.7 | 108.0 | 116.8 | 144.2 | 225.9 | 350.2 |
| 2.6 to 5.2 | 12.0 | 80.4 | 134.4 | 204.2 | 277.6 | 300.2 |
| 5.2 to 7.8 | 11.8 | 62.1 | 112.9 | 186.6 | 241.5 | 169.7 |
| 7.8 to 10.3 | 13.1 | 73.6 | 86.7 | 128.2 | 169.6 | 103.1 |
| 10.3 to 12.9 | 6.9 | 36.9 | 45.9 | 66.6 | 81.8 | 45.4 |
| 12.9 to 15.5 | 9.5 | 32.3 | 21.8 | 23.0 | 28.2 | 14.4 |
| 15.5 to 18.1 | 2.6 | 16.2 | 27.2 | 45.9 | 64.9 | 27.1 |
| 18.1 to 20.7 | 0.5 | 3.1 | 5.6 | 11.1 | 13.9 | 5.0 |
| 20.7 to 23.3 | 10.5 | 29.9 | 24.3 | 38.0 | 44.8 | 17.4 |
| 23.3 to 25.8 | 2.8 | 11.1 | 18.6 | 34.1 | 44.6 | 15.2 |
| 25.8 to 28.4 | 0.0 | 0.1 | 0.3 | 0.5 | 0.6 | 0.2 |
| 28.4 to 31.0 | 20.4 | 68.9 | 41.3 | 23.4 | 12.7 | 8.5 |
| 33.6 to 36.2 | 6.7 | 19.2 | 13.4 | 7.0 | 4.2 | 2.6 |
| 36.2 to 38.8 | 0.7 | 3.8 | 5.1 | 2.9 | 2.2 | 1.1 |
| 38.8 to 41.3 | 4.6 | 26.6 | 34.0 | 24.0 | 12.1 | 7.1 |
| 41.3 to 43.9 | 7.8 | 34.2 | 44.8 | 34.2 | 20.9 | 10.6 |
| 43.9 to 46.5 | 0.0 | 0.0 | 0.2 | 0.2 | 0.0 | 0.0 |
| 46.5 to 49.1 | 5.1 | 23.4 | 33.6 | 26.0 | 14.7 | 7.2 |
| 49.1 to 51.7 | 3.0 | 14.3 | 20.3 | 16.4 | 8.6 | 4.3 |
| 51.7 to 54.3 | 5.3 | 27.1 | 41.4 | 35.1 | 19.9 | 9.1 |
| 54.3 to 56.8 | 4.0 | 21.9 | 37.0 | 28.7 | 16.1 | 7.5 |
| 56.8 to 59.4 | 0.3 | 2.3 | 4.7 | 4.1 | 2.7 | 1.1 |
| 59.4 to 62.0 | 1.4 | 11.0 | 16.6 | 16.0 | 10.4 | 4.6 |
| 62.0 to 64.6 | 2.0 | 10.6 | 19.4 | 16.5 | 9.7 | 4.2 |
| 64.6 to 67.2 | 3.2 | 18.1 | 30.1 | 27.9 | 17.5 | 7.3 |
| 67.2 to 69.8 | 2.1 | 11.3 | 19.9 | 18.1 | 12.8 | 5.6 |
| 69.8 to 72.4 | 0.2 | 0.7 | 1.4 | 1.1 | 0.7 | 0.4 |
| 72.4 to 74.9 | 2.8 | 16.4 | 28.8 | 30.1 | 22.0 | 10.1 |
| 74.9 to 77.5 | 3.2 | 18.5 | 32.7 | 34.0 | 22.7 | 12.0 |
| 77.5 to 80.1 | 3.8 | 20.4 | 35.9 | 35.7 | 27.6 | 12.7 |
| 80.1 to 82.7 | 2.4 | 13.3 | 22.0 | 25.3 | 17.8 | 8.5 |
| 82.7 to 85.3 | 1.3 | 6.9 | 12.5 | 13.9 | 9.6 | 4.9 |
| 85.3 to 87.9 | 0.5 | 2.4 | 4.8 | 4.9 | 4.2 | 1.9 |
| 87.9 to 90.4 | 1.5 | 7.0 | 12.4 | 13.7 | 10.2 | 4.7 |
| 90.4 to 93.0 | 2.6 | 12.4 | 23.5 | 24.0 | 17.2 | 8.3 |
| 100.8 to 103.4 | 2.1 | 8.4 | 16.5 | 18.3 | 14.8 | 5.6 |
| 103.4 to 105.9 | 1.6 | 7.3 | 13.1 | 15.6 | 12.2 | 4.4 |
| 124.0 to 126.6 | 0.9 | 6.2 | 10.8 | 13.7 | 11.1 | 4.7 |
| 126.6 to 129.2 | 0.3 | 1.5 | 3.5 | 3.6 | 3.0 | 1.3 |
| 129.2 to 131.8 | 0.9 | 4.9 | 9.5 | 11.2 | 9.7 | 3.5 |
| 131.8 to 134.4 | 0.3 | 2.1 | 3.8 | 4.2 | 3.4 | 1.4 |
| 137.0 to 139.5 | 0.9 | 4.7 | 9.0 | 10.0 | 10.0 | 3.3 |
| 139.5 to 142.1 | 1.6 | 8.4 | 16.8 | 17.8 | 16.8 | 5.9 |
| 142.1 to 144.7 | 0.1 | 0.2 | 0.3 | 0.9 | 0.4 | 0.2 |
| 144.7 to 147.3 | 0.9 | 4.9 | 9.7 | 12.5 | 11.6 | 4.1 |
| 147.3 to 149.9 | 1.3 | 8.0 | 14.9 | 20.3 | 16.6 | 6.3 |
| 157.6 to 160.2 | 0.1 | 0.7 | 1.7 | 2.0 | 1.5 | 0.7 |
| 160.2 to 162.8 | 1.7 | 8.8 | 18.8 | 24.2 | 21.1 | 8.0 |
| 162.8 to 165.4 | 0.2 | 1.3 | 2.4 | 3.3 | 2.8 | 1.1 |
| 191.2 to 193.8 | 1.6 | 9.2 | 19.3 | 23.8 | 22.5 | 7.5 |
| 193.8 to 196.4 | 1.7 | 9.4 | 18.3 | 22.1 | 21.1 | 7.3 |
| 196.4 to 199.0 | 0.1 | 0.3 | 0.5 | 0.6 | 0.6 | 0.2 |
| 201.6 to 204.1 | 1.4 | 8.1 | 16.4 | 18.2 | 16.4 | 4.6 |
| 204.1 to 206.7 | 0.1 | 0.8 | 1.4 | 1.8 | 1.4 | 0.4 |
| 211.9 to 214.5 | 0.8 | 4.2 | 7.9 | 8.8 | 7.4 | 2.2 |
| 214.5 to 217.1 | 0.1 | 0.3 | 0.8 | 0.5 | 0.8 | 0.2 |
| 217.1 to 219.6 | 0.7 | 3.8 | 7.3 | 8.3 | 7.0 | 2.1 |
| 529.7 to 532.3 | 0.1 | 1.6 | 2.6 | 1.1 | 0.1 | 0.2 |
| 534.9 to 537.5 | 0.2 | 2.3 | 3.9 | 1.7 | 0.3 | 0.2 |

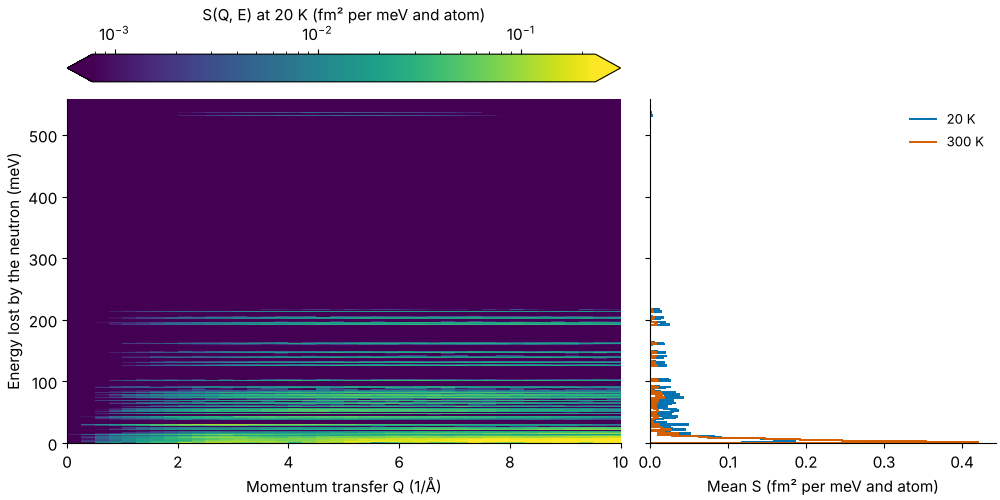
The coherent one-phonon scattering by a powder of S148 at 20 K (left, on a logarithmic scale), and its mean over Q from 2 to 10 1/Å at two temperatures (right). The speckle comes from sampling 100 vectors in each shell of Q.

These are the peaks of the mean spectrum at 20 K. A peak is a bin, 1.29 meV wide, that stands over three combined standard errors above the dip between it and any higher one. The search starts after the first bin that lies wholly above 0.1 THz, and at most the ten highest are listed. The spectrum is highest at 3.2 meV, with S = 0.1852 ±0.0041, but that bin doesn't pass this test, so the table omits it.

| Energy (meV) | THz | S (fm² per meV and atom) | Standard error of S over ten batches of directions |
| --- | --- | --- | --- |
| 16.1 | 3.91 | 0.0514 | ±0.0010 |
| 22.6 | 5.47 | 0.0449 | ±0.0005 |
| 30.4 | 7.34 | 0.0492 | ±0.0007 |
| 43.3 | 10.47 | 0.0347 | ±0.0009 |
| 52.3 | 12.65 | 0.0359 | ±0.0005 |
| 54.9 | 13.28 | 0.0334 | ±0.0009 |
| 65.2 | 15.78 | 0.0328 | ±0.0006 |
| 74.3 | 17.96 | 0.0428 | ±0.0009 |
| 76.9 | 18.59 | 0.0347 | ±0.0009 |
| 79.5 | 19.21 | 0.0375 | ±0.0008 |

### Limits

As a test, six supercells were drawn from the harmonic phonons' own distribution of displacements, with zero-point motion. This is the rms force that the harmonic constants miss in them, as a share of the whole, at the first of 100, 300 and 600 K where it passes 40%. A large share need not shift an element's mean frequency much.

| T (K) | All atoms of S148 | H | Zn | Rb | Cs | Au |
| --- | --- | --- | --- | --- | --- | --- |
| 100 | 88% | 93% | 42% | 70% | 54% | 53% |

The bars cover the sampling alone. Incoherent scattering, absorption, scattering by several phonons and the modes' widths are left out, as is which Q and E an instrument can reach. For these phonons DFT's structure of S148 was relaxed afresh in the learned potential, which changed it by 0.0% in volume and up to 0.30 Å in an atom's place. The phonons are those of the result, which can differ from the search's structure too. With the force constants interpolated between the supercell's own wave vectors, S148 has imaginary modes down to 0.29i THz, which are left out of any sum that meets them. At q = (1/2, 0, 1/2) in the conventional cell's reciprocal axes, interpolation gives 0.27i THz, and a supercell that holds that wave vector gives 0.27i THz. So the potential has a weak instability there, and values that hang on the lowest modes are unsure. In S148 88% of the rms force at 100 K isn't harmonic, so its values at that temperature and above are rough. No separate long-range electric term is added to the phonons, so the splitting of longitudinal from transverse optical modes is missing at Γ and rough near it. Ordinary hydrogen scatters mostly incoherently, so a measured spectrum would follow its own motion instead.

## Powder patterns and thermal motion of polymorph S148

DFT here is VASP in r²SCAN+rVV10.

The phonons here are calculated in the learned interatomic potential that was used for the structure search.

A powder pattern is how a laboratory would recognise the phase. The lines' places follow from the cell by Bragg's law, λ = 2d sin θ, and their strengths from the structure factor F = Σ f·exp(−2π² g·U·g)·exp(2πi g·r), summed over the atoms. Here g is the reciprocal vector of length 1/d, r an atom's place, U its tensor of mean square displacements, and f its scattering strength. For X-rays f starts at the atomic number and falls with sin θ/λ, and for neutrons it's a fixed length, which doesn't grow with the atomic number. Both come from standard tables for neutral, natural atoms. The wavelength is set to λ = 1.5406 Å (copper Kα₁) throughout.

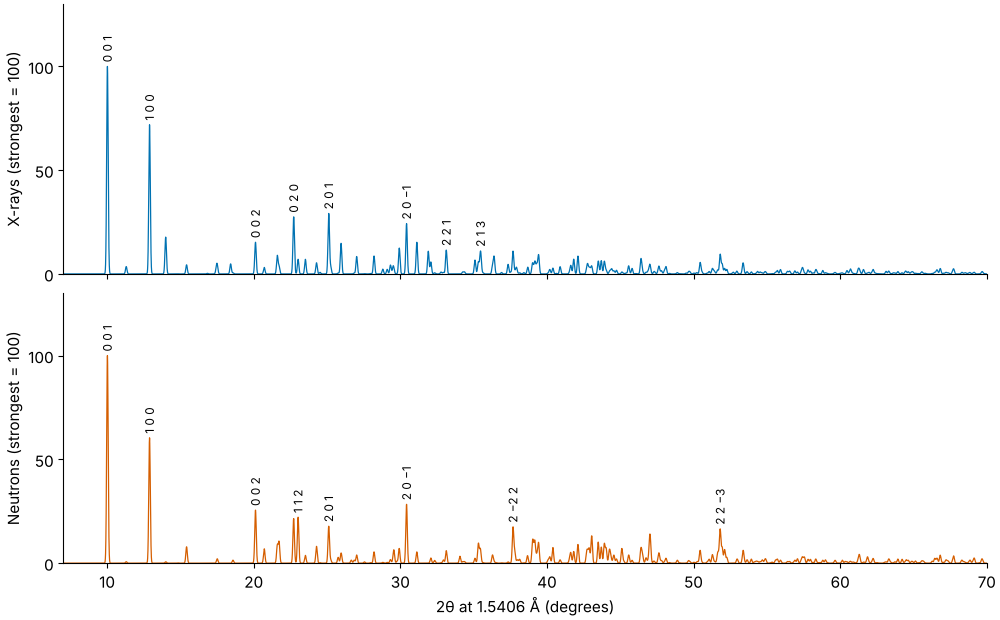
The calculated powder pattern of S148, for X-rays (top) and neutrons (bottom). Lines are given a full width of 0.12°, and some strong peaks are labelled, in the conventional cell of S148, by the reflection that adds the most at their top.

### Polymorph S148

DFT's static cell, in P1, has a = 7.145, b = 7.837 and c = 9.185 Å, with α = 87.0°, β = 73.9° and γ = 87.0°. No thermal expansion could be calculated for it, so that cell is used, and a warm sample's lines would shift.

#### Thermal motion

An atom of mass m has U = Σ E·e·e*/(m·ω²), averaged over the mesh's wave vectors and summed over the branches, where E is a mode's energy with its zero-point part and e the atom's part of its eigenvector. These come from the learned potential's harmonic phonons, on a mesh of 10×8×8. A finite mesh misses a little of the longest waves' motion. At 300 K the distinct sites have the following, in Å², with B = 8π²U for the mean.

| Element and Wyckoff letter | x | y | z | Least U | Middle | Greatest | Mean U | B |
| --- | --- | --- | --- | --- | --- | --- | --- | --- |
| H a | 0.8898 | 0.4021 | 0.6536 | 0.0738 | 0.1165 | 0.6011 | 0.2638 | 20.83 |
| H a | 0.8625 | 0.8401 | 0.4499 | 0.0953 | 0.1603 | 0.6080 | 0.2879 | 22.73 |
| H a | 0.9249 | 0.0549 | 0.6549 | 0.0860 | 0.1492 | 1.4024 | 0.5459 | 43.10 |
| H a | 0.9490 | 0.8873 | 0.4035 | 0.0804 | 0.1559 | 0.6548 | 0.2971 | 23.46 |
| H a | 0.9637 | 0.3472 | 0.5996 | 0.0645 | 0.1109 | 1.2476 | 0.4743 | 37.45 |
| H a | 0.8302 | 0.0155 | 0.6951 | 0.0838 | 0.1024 | 1.8596 | 0.6819 | 53.84 |
| H a | 0.5455 | 0.8518 | 0.6719 | 0.0317 | 0.0395 | 0.0697 | 0.0470 | 3.71 |
| H a | 0.5266 | 0.5123 | 0.7335 | 0.0284 | 0.0378 | 0.0604 | 0.0422 | 3.33 |
| H a | 0.1645 | 0.9605 | 0.8044 | 0.0378 | 0.0465 | 0.1352 | 0.0732 | 5.78 |
| H a | 0.2506 | 0.0689 | 0.4072 | 0.0316 | 0.0417 | 0.0782 | 0.0505 | 3.99 |
| H a | 0.2649 | 0.4069 | 0.3421 | 0.0271 | 0.0400 | 0.0840 | 0.0503 | 3.97 |
| H a | 0.6367 | 0.9821 | 0.2832 | 0.0390 | 0.0439 | 0.1050 | 0.0626 | 4.94 |
| H a | 0.4828 | 0.1504 | 0.8192 | 0.0257 | 0.0393 | 0.1648 | 0.0766 | 6.05 |
| H a | 0.8337 | 0.6785 | 0.7890 | 0.0293 | 0.0953 | 0.1163 | 0.0803 | 6.34 |
| H a | 0.1523 | 0.4758 | 0.8779 | 0.0319 | 0.0442 | 0.0589 | 0.0450 | 3.55 |
| H a | 0.3460 | 0.7672 | 0.2585 | 0.0261 | 0.0402 | 0.1404 | 0.0689 | 5.44 |
| H a | 0.9591 | 0.2342 | 0.2900 | 0.0296 | 0.0829 | 0.1715 | 0.0947 | 7.47 |
| H a | 0.6445 | 0.4264 | 0.2139 | 0.0319 | 0.0443 | 0.0664 | 0.0475 | 3.75 |
| Zn a | 0.3779 | 0.9401 | 0.8271 | 0.0168 | 0.0219 | 0.0464 | 0.0284 | 2.24 |
| Zn a | 0.6130 | 0.6885 | 0.7902 | 0.0193 | 0.0252 | 0.0391 | 0.0279 | 2.20 |
| Zn a | 0.3577 | 0.4766 | 0.9184 | 0.0172 | 0.0207 | 0.0263 | 0.0214 | 1.69 |
| Zn a | 0.4270 | 0.9850 | 0.2541 | 0.0177 | 0.0199 | 0.0485 | 0.0287 | 2.27 |
| Zn a | 0.4445 | 0.4380 | 0.1650 | 0.0175 | 0.0196 | 0.0297 | 0.0223 | 1.76 |
| Zn a | 0.1811 | 0.2284 | 0.2867 | 0.0201 | 0.0295 | 0.0361 | 0.0286 | 2.26 |
| Rb a | 0.8962 | 0.2100 | 0.9843 | 0.0308 | 0.0335 | 0.0737 | 0.0460 | 3.63 |
| Rb a | 0.5969 | 0.2284 | 0.5010 | 0.0245 | 0.0375 | 0.0419 | 0.0346 | 2.73 |
| Cs a | 0.9052 | 0.7131 | 0.1084 | 0.0279 | 0.0319 | 0.1741 | 0.0779 | 6.15 |
| Cs a | 0.2103 | 0.6823 | 0.5792 | 0.0219 | 0.0316 | 0.0388 | 0.0308 | 2.43 |
| Au a | 0.4063 | 0.1602 | 0.0158 | 0.0142 | 0.0182 | 0.0249 | 0.0191 | 1.51 |
| Au a | 0.4039 | 0.7581 | 0.0631 | 0.0142 | 0.0193 | 0.0274 | 0.0203 | 1.60 |

| T (K) | Mean U of H | Mean U of Zn | Mean U of Rb | Mean U of Cs | Mean U of Au |
| --- | --- | --- | --- | --- | --- |
| 0 | 0.0396 | 0.0028 | 0.0038 | 0.0032 | 0.0015 |
| 100 | 0.0779 | 0.0092 | 0.0139 | 0.0184 | 0.0067 |
| 200 | 0.1289 | 0.0176 | 0.0270 | 0.0363 | 0.0132 |
| 300 | 0.1828 | 0.0262 | 0.0403 | 0.0544 | 0.0197 |
| 400 | 0.2380 | 0.0348 | 0.0537 | 0.0724 | 0.0262 |
| 600 | 0.3502 | 0.0521 | 0.0804 | 0.1086 | 0.0392 |
| 900 | 0.5204 | 0.0781 | 0.1205 | 0.1628 | 0.0588 |

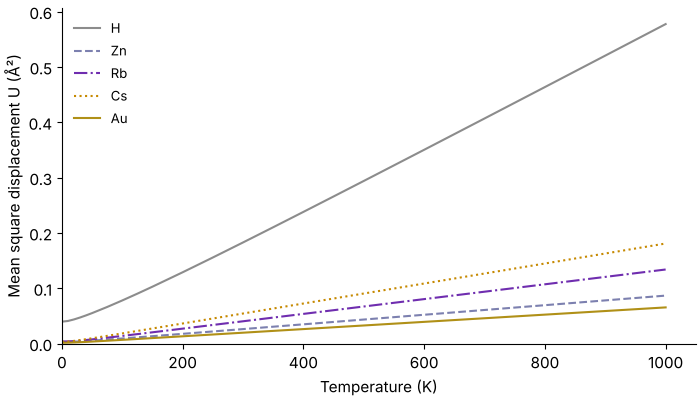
The harmonic mean square displacement along one direction in S148, averaged over directions and over each element's atoms. What remains at 0 K is zero-point motion.

#### The strongest X-ray line, worked through

For 0 0 1, d = 8.8193 Å, so 2θ = 10.02° and sin θ/λ = 0.0567 per Å. Each element's sum is over its atoms in the calculated cell of 30, and holds their phases and thermal factors.

| Element | f (electrons) | Sum, real part | Imaginary part |
| --- | --- | --- | --- |
| H | 0.95 | −3.927 | −1.763 |
| Zn | 29.25 | 1.832 | 0.488 |
| Rb | 35.72 | −0.013 | −0.103 |
| Cs | 53.19 | −0.123 | 0.134 |
| Au | 77.66 | 1.908 | 0.483 |

Adding f times each sum gives |F| = 198.4 electrons. The line's strength is |F|² times the number of equivalent reflections, 2, times the Lorentz and polarisation factor (1 + cos²2θ)/(sin²θ·cos θ) = 259.2. Neutrons have the same form without the factor 1 + cos²2θ.

#### Lines

From 2θ = 3.1° to 70°, 171 distinct reflections reach 1% of the strongest for X-rays or for neutrons. These are the 150 strongest. Reflections that overlap are listed apart.

| h k l | d (Å) | 2θ (°) | Equivalents | X-ray F (electrons) | X-ray strength (strongest = 100) | Neutron F (fm) | Neutron strength (strongest = 100) |
| --- | --- | --- | --- | --- | --- | --- | --- |
| 0 0 1 | 8.8193 | 10.02 | 2 | 198.4 | 100.0 | 41.0 | 100.0 |
| 0 1 0 | 7.8205 | 11.31 | 2 | 42.2 | 3.6 | 3.8 | 0.7 |
| 1 0 0 | 6.8601 | 12.89 | 2 | 217.0 | 71.9 | 40.9 | 60.4 |
| 1 0 1 | 6.3225 | 14.00 | 2 | 117.2 | 17.7 | 4.7 | 0.7 |
| 0 1 −1 | 5.7417 | 15.42 | 2 | 64.4 | 4.4 | 17.6 | 7.9 |
| 1 1 1 | 5.0776 | 17.45 | 2 | 54.0 | 2.4 | 1.6 | 0.0 |
| 1 −1 0 | 5.0602 | 17.51 | 2 | 67.1 | 3.7 | 10.3 | 2.1 |
| 1 0 −1 | 4.8115 | 18.42 | 2 | 81.2 | 4.9 | 0.6 | 0.0 |
| 1 −1 1 | 4.7702 | 18.59 | 2 | 27.3 | 0.5 | 9.0 | 1.4 |
| 0 0 2 | 4.4097 | 20.12 | 2 | 157.7 | 15.3 | 41.2 | 25.5 |
| 1 0 2 | 4.2837 | 20.72 | 2 | 73.8 | 3.2 | 22.0 | 6.9 |
| 1 1 −1 | 4.1093 | 21.61 | 2 | 128.6 | 8.8 | 25.3 | 8.4 |
| −1 1 1 | 4.0868 | 21.73 | 2 | 83.0 | 3.6 | 27.8 | 10.0 |
| 0 2 0 | 3.9102 | 22.72 | 2 | 214.7 | 22.0 | 41.1 | 20.1 |
| 0 1 2 | 3.9066 | 22.74 | 2 | 111.8 | 6.0 | 11.2 | 1.5 |
| 1 1 2 | 3.8593 | 23.03 | 2 | 123.4 | 7.1 | 43.7 | 22.1 |
| 0 1 −2 | 3.7788 | 23.52 | 2 | 126.0 | 7.0 | 18.4 | 3.8 |
| 1 −1 2 | 3.6624 | 24.28 | 2 | 113.8 | 5.4 | 27.8 | 8.1 |
| 2 0 1 | 3.5428 | 25.12 | 2 | 274.1 | 29.0 | 42.6 | 17.8 |
| 0 2 −1 | 3.5243 | 25.25 | 2 | 93.0 | 3.3 | 12.4 | 1.5 |
| 1 2 0 | 3.4556 | 25.76 | 2 | 34.2 | 0.4 | 17.3 | 2.8 |
| 2 0 0 | 3.4300 | 25.96 | 2 | 200.0 | 14.4 | 21.1 | 4.1 |
| 1 −2 0 | 3.3415 | 26.66 | 2 | 11.8 | 0.0 | 12.9 | 1.5 |
| 1 0 −2 | 3.3176 | 26.85 | 2 | 34.1 | 0.4 | 12.9 | 1.4 |
| 2 1 1 | 3.2971 | 27.02 | 2 | 159.2 | 8.4 | 21.5 | 3.9 |
| 2 −1 1 | 3.1614 | 28.21 | 2 | 121.9 | 4.5 | 21.9 | 3.8 |
| 2 0 2 | 3.1613 | 28.21 | 2 | 117.1 | 4.1 | 14.5 | 1.7 |
| 2 −1 0 | 3.0971 | 28.80 | 2 | 89.3 | 2.3 | 7.0 | 0.4 |
| −1 1 2 | 3.0656 | 29.11 | 2 | 88.3 | 2.2 | 7.0 | 0.4 |
| 1 1 −2 | 3.0428 | 29.33 | 2 | 114.2 | 3.6 | 10.8 | 0.9 |
| −1 2 1 | 3.0254 | 29.50 | 2 | 104.5 | 3.0 | 12.4 | 1.1 |
| 1 0 3 | 3.0194 | 29.56 | 2 | 76.7 | 1.6 | 28.6 | 5.9 |
| 0 2 2 | 2.9838 | 29.92 | 2 | 189.1 | 9.5 | 31.1 | 6.8 |
| 1 2 2 | 2.9816 | 29.94 | 2 | 109.0 | 3.2 | 7.0 | 0.3 |
| 2 0 −1 | 2.9357 | 30.42 | 2 | 306.3 | 24.1 | 64.2 | 28.0 |
| 1 1 3 | 2.8723 | 31.11 | 2 | 110.6 | 3.0 | 14.5 | 1.4 |
| 0 2 −2 | 2.8708 | 31.13 | 2 | 223.7 | 12.3 | 25.0 | 4.1 |
| 1 −2 2 | 2.8026 | 31.91 | 2 | 216.9 | 10.9 | 1.8 | 0.0 |
| 0 1 3 | 2.7877 | 32.08 | 2 | 158.4 | 5.8 | 20.1 | 2.5 |
| 0 1 −3 | 2.7172 | 32.94 | 2 | 58.9 | 0.8 | 16.2 | 1.5 |
| 2 2 1 | 2.7016 | 33.13 | 2 | 231.6 | 11.5 | 32.2 | 6.0 |
| 2 2 0 | 2.6299 | 34.06 | 2 | 5.9 | 0.0 | 24.6 | 3.3 |
| 2 −2 1 | 2.5554 | 35.09 | 2 | 188.1 | 6.7 | 21.2 | 2.3 |
| 2 2 2 | 2.5388 | 35.33 | 2 | 167.6 | 5.2 | 42.0 | 9.1 |
| 2 −2 0 | 2.5301 | 35.45 | 2 | 17.3 | 0.1 | 30.1 | 4.6 |
| 2 1 3 | 2.5300 | 35.45 | 2 | 195.8 | 7.1 | 17.2 | 1.5 |
| 0 3 1 | 2.5267 | 35.50 | 2 | 165.2 | 5.0 | 14.3 | 1.0 |
| 0 3 −1 | 2.4739 | 36.28 | 2 | 140.5 | 3.5 | 27.6 | 3.7 |
| 1 0 −3 | 2.4676 | 36.38 | 2 | 107.9 | 2.0 | 10.1 | 0.5 |
| 1 3 1 | 2.4661 | 36.40 | 2 | 178.3 | 5.5 | 5.3 | 0.1 |
| 1 −3 0 | 2.4059 | 37.35 | 2 | 97.0 | 1.6 | 8.8 | 0.4 |
| 2 0 −2 | 2.4057 | 37.35 | 2 | 136.6 | 3.1 | 7.4 | 0.3 |
| 2 −2 2 | 2.3851 | 37.68 | 2 | 259.8 | 10.9 | 61.1 | 17.1 |
| 3 0 1 | 2.3781 | 37.80 | 2 | 88.3 | 1.3 | 34.2 | 5.3 |
| 2 2 −1 | 2.3711 | 37.92 | 2 | 139.8 | 3.1 | 11.4 | 0.6 |
| −1 1 3 | 2.3659 | 38.00 | 2 | 44.1 | 0.3 | 18.0 | 1.5 |
| 1 −3 1 | 2.3576 | 38.14 | 2 | 58.7 | 0.5 | 20.2 | 1.8 |
| 1 −2 3 | 2.3265 | 38.67 | 2 | 70.9 | 0.8 | 27.0 | 3.2 |
| −2 2 1 | 2.3250 | 38.70 | 2 | 130.0 | 2.6 | 10.6 | 0.5 |
| 0 2 −3 | 2.3071 | 39.01 | 2 | 168.7 | 4.3 | 38.8 | 6.5 |
| 3 0 2 | 2.3055 | 39.04 | 2 | 28.2 | 0.1 | 23.8 | 2.4 |
| 2 1 −2 | 2.3034 | 39.07 | 2 | 112.2 | 1.9 | 31.5 | 4.2 |
| 1 3 −1 | 2.2980 | 39.17 | 2 | 183.9 | 5.0 | 47.5 | 9.6 |
| 1 3 2 | 2.2909 | 39.30 | 2 | 22.6 | 0.1 | 24.5 | 2.5 |
| 1 0 4 | 2.2906 | 39.30 | 2 | 163.7 | 3.9 | 11.2 | 0.5 |
| 3 0 0 | 2.2867 | 39.37 | 2 | 41.2 | 0.2 | 23.0 | 2.2 |
| 0 3 2 | 2.2832 | 39.43 | 2 | 239.8 | 8.4 | 44.7 | 8.4 |
| 3 1 2 | 2.2481 | 40.08 | 2 | 51.2 | 0.4 | 19.0 | 1.5 |
| 2 2 3 | 2.2417 | 40.20 | 2 | 119.9 | 2.0 | 26.8 | 2.9 |
| 1 1 4 | 2.2306 | 40.40 | 2 | 142.4 | 2.8 | 43.1 | 7.5 |
| 0 0 4 | 2.2048 | 40.90 | 2 | 160.8 | 3.5 | 19.6 | 1.5 |
| 3 −1 0 | 2.1721 | 41.54 | 2 | 74.1 | 0.7 | 20.9 | 1.7 |
| 1 −3 2 | 2.1679 | 41.63 | 2 | 169.1 | 3.7 | 33.8 | 4.4 |
| 2 3 1 | 2.1580 | 41.83 | 2 | 235.7 | 7.1 | 38.5 | 5.6 |
| 0 1 4 | 2.1440 | 42.11 | 2 | 254.9 | 8.2 | 48.9 | 9.0 |
| 2 3 0 | 2.1156 | 42.71 | 2 | 122.2 | 1.8 | 33.9 | 4.2 |
| 2 −2 3 | 2.1122 | 42.78 | 2 | 182.8 | 4.1 | 33.8 | 4.2 |
| 3 0 3 | 2.1075 | 42.88 | 2 | 128.4 | 2.0 | 41.9 | 6.4 |
| −1 2 3 | 2.1045 | 42.94 | 2 | 117.9 | 1.7 | 14.6 | 0.8 |
| 2 1 4 | 2.0992 | 43.05 | 2 | 162.7 | 3.2 | 58.6 | 12.4 |
| 3 0 −1 | 2.0790 | 43.50 | 2 | 193.0 | 4.4 | 50.4 | 9.0 |
| 2 3 2 | 2.0773 | 43.53 | 2 | 118.3 | 1.6 | 8.5 | 0.3 |
| 1 2 −3 | 2.0695 | 43.70 | 2 | 230.1 | 6.1 | 45.5 | 7.3 |
| −1 3 2 | 2.0602 | 43.91 | 2 | 229.9 | 6.1 | 51.4 | 9.2 |
| 2 2 −2 | 2.0546 | 44.04 | 2 | 127.4 | 1.9 | 44.8 | 6.9 |
| 2 −3 1 | 2.0458 | 44.24 | 2 | 51.3 | 0.3 | 32.1 | 3.5 |
| −2 2 2 | 2.0434 | 44.29 | 2 | 106.9 | 1.3 | 34.0 | 4.0 |
| 3 2 2 | 2.0399 | 44.37 | 2 | 71.2 | 0.6 | 23.7 | 1.9 |
| 2 −3 0 | 2.0375 | 44.43 | 2 | 131.1 | 1.9 | 1.5 | 0.0 |
| 1 3 3 | 2.0313 | 44.57 | 2 | 111.9 | 1.4 | 31.5 | 3.4 |
| 1 2 4 | 2.0241 | 44.74 | 2 | 117.4 | 1.5 | 23.5 | 1.9 |
| 3 2 0 | 2.0083 | 45.11 | 2 | 94.1 | 1.0 | 46.0 | 7.0 |
| 0 3 3 | 1.9892 | 45.57 | 2 | 180.0 | 3.4 | 30.7 | 3.1 |
| 2 0 −3 | 1.9793 | 45.81 | 2 | 160.0 | 2.7 | 20.5 | 1.4 |
| 0 4 0 | 1.9551 | 46.41 | 2 | 245.0 | 6.1 | 44.2 | 6.2 |
| 0 2 4 | 1.9533 | 46.45 | 2 | 130.1 | 1.7 | 18.3 | 1.1 |
| 2 −3 2 | 1.9511 | 46.51 | 2 | 91.6 | 0.8 | 32.9 | 3.4 |
| 3 −2 0 | 1.9412 | 46.76 | 2 | 89.3 | 0.8 | 28.5 | 2.5 |
| 1 −2 4 | 1.9320 | 47.00 | 2 | 180.9 | 3.2 | 51.2 | 8.1 |
| −2 3 1 | 1.9298 | 47.05 | 2 | 148.8 | 2.2 | 50.2 | 7.8 |
| 2 3 3 | 1.9088 | 47.60 | 2 | 142.1 | 1.9 | 28.5 | 2.5 |
| 3 2 3 | 1.9067 | 47.66 | 2 | 160.1 | 2.4 | 32.9 | 3.3 |
| −1 1 4 | 1.9014 | 47.80 | 2 | 114.3 | 1.2 | 13.1 | 0.5 |
| 0 4 −1 | 1.8933 | 48.01 | 2 | 125.7 | 1.5 | 13.8 | 0.6 |
| 0 2 −4 | 1.8894 | 48.12 | 2 | 190.3 | 3.4 | 27.8 | 2.3 |
| 1 −4 0 | 1.8612 | 48.90 | 2 | 81.5 | 0.6 | 21.7 | 1.4 |
| 3 −2 3 | 1.8077 | 50.44 | 2 | 226.0 | 4.3 | 36.2 | 3.6 |
| −1 4 1 | 1.8074 | 50.45 | 2 | 67.8 | 0.4 | 23.3 | 1.5 |
| 3 −1 4 | 1.7872 | 51.06 | 2 | 120.4 | 1.2 | 25.8 | 1.8 |
| −3 1 2 | 1.7799 | 51.29 | 2 | 98.4 | 0.8 | 31.4 | 2.6 |
| −2 2 3 | 1.7686 | 51.64 | 2 | 151.2 | 1.8 | 32.1 | 2.7 |
| 1 3 4 | 1.7681 | 51.65 | 2 | 22.2 | 0.0 | 25.7 | 1.7 |
| 1 −1 5 | 1.7660 | 51.72 | 2 | 42.8 | 0.1 | 28.3 | 2.1 |
| 2 2 −3 | 1.7634 | 51.80 | 2 | 246.3 | 4.8 | 60.2 | 9.5 |
| −2 3 2 | 1.7625 | 51.83 | 2 | 236.7 | 4.4 | 50.4 | 6.7 |
| 2 1 5 | 1.7587 | 51.95 | 2 | 242.1 | 4.6 | 52.7 | 7.3 |
| 2 4 1 | 1.7537 | 52.11 | 2 | 147.0 | 1.7 | 42.6 | 4.7 |
| 3 3 0 | 1.7533 | 52.13 | 2 | 112.0 | 1.0 | 24.9 | 1.6 |
| 4 1 2 | 1.7488 | 52.27 | 2 | 166.6 | 2.1 | 32.0 | 2.6 |
| 2 4 0 | 1.7278 | 52.95 | 2 | 75.7 | 0.4 | 22.9 | 1.3 |
| 4 0 0 | 1.7150 | 53.38 | 2 | 222.5 | 3.7 | 37.5 | 3.5 |
| 2 −1 5 | 1.7140 | 53.41 | 2 | 108.7 | 0.9 | 25.5 | 1.6 |
| 4 0 3 | 1.6985 | 53.94 | 2 | 117.1 | 1.0 | 28.1 | 2.0 |
| 2 4 −1 | 1.6428 | 55.92 | 2 | 173.3 | 2.0 | 24.1 | 1.3 |
| −2 1 4 | 1.6261 | 56.55 | 2 | 146.1 | 1.4 | 18.7 | 0.8 |
| 3 1 5 | 1.6165 | 56.92 | 2 | 133.2 | 1.1 | 23.9 | 1.3 |
| −2 4 1 | 1.6121 | 57.09 | 2 | 120.0 | 0.9 | 30.6 | 2.1 |
| −3 3 1 | 1.6049 | 57.37 | 2 | 116.8 | 0.9 | 25.0 | 1.4 |
| 4 0 −1 | 1.6029 | 57.44 | 2 | 203.7 | 2.6 | 31.5 | 2.2 |
| 1 −4 3 | 1.6000 | 57.56 | 2 | 83.3 | 0.4 | 35.5 | 2.8 |
| 4 −2 1 | 1.5896 | 57.97 | 2 | 141.0 | 1.2 | 27.8 | 1.7 |
| 4 1 4 | 1.5689 | 58.81 | 2 | 166.3 | 1.6 | 25.4 | 1.4 |
| 0 5 −1 | 1.5299 | 60.46 | 2 | 169.8 | 1.6 | 16.4 | 0.6 |
| 4 −2 3 | 1.5243 | 60.71 | 2 | 191.9 | 2.0 | 17.9 | 0.7 |
| 2 3 5 | 1.5126 | 61.23 | 2 | 161.3 | 1.4 | 20.5 | 0.8 |
| 3 3 −2 | 1.5109 | 61.30 | 2 | 162.0 | 1.4 | 38.9 | 3.1 |
| 4 3 2 | 1.5047 | 61.58 | 2 | 196.7 | 2.1 | 14.8 | 0.4 |
| 2 1 6 | 1.4983 | 61.88 | 2 | 18.4 | 0.0 | 33.2 | 2.2 |
| 1 5 −1 | 1.4902 | 62.25 | 2 | 181.3 | 1.7 | 29.3 | 1.7 |
| 4 0 −2 | 1.4678 | 63.31 | 2 | 139.0 | 1.0 | 27.6 | 1.5 |
| 0 1 6 | 1.4549 | 63.94 | 2 | 149.3 | 1.1 | 31.7 | 1.9 |
| 3 −4 2 | 1.4491 | 64.22 | 2 | 54.5 | 0.1 | 29.3 | 1.6 |
| 3 4 −1 | 1.4433 | 64.51 | 2 | 79.2 | 0.3 | 27.6 | 1.4 |
| 1 −5 2 | 1.4407 | 64.64 | 2 | 147.1 | 1.0 | 26.8 | 1.3 |
| −3 4 1 | 1.4059 | 66.45 | 2 | 74.8 | 0.3 | 33.4 | 2.0 |
| 2 −5 0 | 1.4026 | 66.62 | 2 | 155.6 | 1.1 | 29.1 | 1.5 |
| −2 1 5 | 1.3990 | 66.82 | 2 | 208.7 | 1.9 | 43.8 | 3.4 |
| 2 5 3 | 1.3821 | 67.74 | 2 | 163.3 | 1.2 | 35.8 | 2.3 |
| 1 −5 3 | 1.3575 | 69.14 | 2 | 130.5 | 0.7 | 34.9 | 2.1 |
| −1 1 6 | 1.3488 | 69.65 | 2 | 124.3 | 0.6 | 29.4 | 1.5 |

### Limits

As a test, six supercells were drawn from the harmonic phonons' own distribution of displacements, with zero-point motion. This is the rms force that the harmonic constants miss in them, as a share of the whole, at the first of 100, 300 and 600 K where it passes 40%. A large share need not shift an element's mean frequency much.

| T (K) | All atoms of S148 | H | Zn | Rb | Cs | Au |
| --- | --- | --- | --- | --- | --- | --- |
| 100 | 88% | 93% | 42% | 70% | 54% | 53% |

Texture, absorption, anomalous scattering and diffuse scattering are left out. The peaks' angles have no error bar, since the learned potential's relaxed structure is too far from DFT's for their lines to be compared. No thermal expansion could be calculated for S148, so its cell is the static one, and a warm sample's lines would shift. For these phonons DFT's structure of S148 was relaxed afresh in the learned potential, which changed it by 0.0% in volume and up to 0.30 Å in an atom's place. Only the thermal motion and expansion come from the result, which can differ from the search's structure too. With the force constants interpolated between the supercell's own wave vectors, S148 has imaginary modes down to 0.29i THz, which are left out of any sum that meets them. At q = (1/2, 0, 1/2) in the conventional cell's reciprocal axes, interpolation gives 0.27i THz, and a supercell that holds that wave vector gives 0.27i THz. So the potential has a weak instability there, and values that hang on the lowest modes are unsure. In S148 88% of the rms force at 100 K isn't harmonic, so its values at that temperature and above are rough. No separate long-range electric term is added to the phonons, so the splitting of longitudinal from transverse optical modes is missing at Γ and rough near it. Ordinary hydrogen gives neutrons a large incoherent background, and the deuteride's strengths would differ.

## Local structure and the atoms' vibrations of polymorph S148

The phonons here are calculated in the learned interatomic potential that was used for the structure search.

Total scattering and X-ray absorption fine structure see distances between atoms, blurred by vibration. Neighbours tend to move together, so the blur is less than their separate motions would give. For two atoms joined by the unit vector d, the mean square relative displacement is σ² = d·U₁·d + d·U₂·d − 2⟨(d·u₁)(d·u₂)⟩, where U is an atom's own mean square displacement and the last term is summed over all the phonons with their phases.

### Polymorph S148

The phonons are the learned potential's, from a supercell of 360 atoms and a mesh of 10×8×8 wave vectors. Distances are those of its static structure, with no thermal expansion.

#### Near contacts

Each row is a set of contacts that symmetry makes equal, in the first shell of its two elements. Two elements are listed if their shortest distance is within 1.25 times the larger of their nearest-neighbour distances. A shell ends at the widest gap in their distances that begins within 1.35 times the shortest. σ² is in Å². The last column is the share of the two atoms' separate motion at 300 K that their moving together removes.

| Pair | Length (Å) | In the primitive cell | σ² at 20 K | σ² at 100 K | σ² at 200 K | σ² at 300 K | σ² at 450 K | σ² at 600 K | Correlation |
| --- | --- | --- | --- | --- | --- | --- | --- | --- | --- |
| H–H | 0.746 | 1 | 0.0077 | 0.0077 | 0.0077 | 0.0077 | 0.0077 | 0.0077 | 99% |
| H–H | 0.747 | 1 | 0.0078 | 0.0078 | 0.0078 | 0.0078 | 0.0078 | 0.0078 | 98% |
| H–H | 0.748 | 1 | 0.0078 | 0.0078 | 0.0078 | 0.0078 | 0.0078 | 0.0078 | 97% |
| Zn–H | 1.584 | 1 | 0.0098 | 0.0098 | 0.0099 | 0.0099 | 0.0101 | 0.0104 | 84% |
| Zn–H | 1.590 | 1 | 0.0100 | 0.0100 | 0.0100 | 0.0101 | 0.0103 | 0.0106 | 82% |
| Zn–H | 1.608 | 1 | 0.0105 | 0.0105 | 0.0105 | 0.0106 | 0.0108 | 0.0112 | 88% |
| Zn–H | 1.610 | 1 | 0.0105 | 0.0105 | 0.0106 | 0.0107 | 0.0109 | 0.0113 | 88% |
| Zn–H | 1.625 | 1 | 0.0109 | 0.0110 | 0.0110 | 0.0111 | 0.0114 | 0.0119 | 81% |
| Zn–H | 1.627 | 1 | 0.0110 | 0.0110 | 0.0111 | 0.0112 | 0.0114 | 0.0119 | 80% |
| Zn–H | 1.720 | 1 | 0.0136 | 0.0138 | 0.0141 | 0.0145 | 0.0154 | 0.0168 | 76% |
| Zn–H | 1.721 | 1 | 0.0136 | 0.0137 | 0.0141 | 0.0145 | 0.0155 | 0.0169 | 79% |
| Zn–H | 1.752 | 1 | 0.0151 | 0.0152 | 0.0155 | 0.0160 | 0.0173 | 0.0191 | 76% |
| Zn–H | 1.752 | 1 | 0.0151 | 0.0152 | 0.0155 | 0.0160 | 0.0172 | 0.0191 | 79% |
| Zn–H | 1.775 | 1 | 0.0160 | 0.0162 | 0.0167 | 0.0173 | 0.0190 | 0.0213 | 79% |
| Zn–H | 1.777 | 1 | 0.0160 | 0.0162 | 0.0167 | 0.0174 | 0.0191 | 0.0214 | 79% |
| Zn–H | 1.798 | 1 | 0.0166 | 0.0169 | 0.0174 | 0.0182 | 0.0201 | 0.0227 | 71% |
| Zn–H | 1.815 | 1 | 0.0175 | 0.0177 | 0.0184 | 0.0194 | 0.0217 | 0.0247 | 67% |
| Zn–H | 1.868 | 1 | 0.0219 | 0.0221 | 0.0227 | 0.0241 | 0.0277 | 0.0324 | 62% |
| Zn–H | 1.870 | 1 | 0.0215 | 0.0217 | 0.0223 | 0.0236 | 0.0271 | 0.0316 | 66% |
| Rb–H | 2.758 | 1 | 0.0200 | 0.0243 | 0.0314 | 0.0396 | 0.0529 | 0.0668 | 45% |
| Rb–H | 2.773 | 1 | 0.0243 | 0.0270 | 0.0318 | 0.0378 | 0.0485 | 0.0603 | 50% |
| Rb–H | 2.781 | 1 | 0.0261 | 0.0284 | 0.0328 | 0.0385 | 0.0490 | 0.0608 | 48% |
| Rb–H | 2.809 | 1 | 0.0298 | 0.0326 | 0.0383 | 0.0460 | 0.0600 | 0.0753 | 51% |
| Rb–H | 2.838 | 1 | 0.0150 | 0.0200 | 0.0278 | 0.0358 | 0.0482 | 0.0609 | 36% |
| Rb–H | 2.872 | 1 | 0.0270 | 0.0315 | 0.0389 | 0.0478 | 0.0631 | 0.0797 | 36% |
| Rb–H | 2.923 | 1 | 0.0296 | 0.0340 | 0.0419 | 0.0517 | 0.0686 | 0.0869 | 37% |
| Rb–H | 3.000 | 1 | 0.0356 | 0.0452 | 0.0614 | 0.0804 | 0.1114 | 0.1439 | 47% |
| Rb–H | 3.056 | 1 | 0.0190 | 0.0269 | 0.0386 | 0.0507 | 0.0694 | 0.0886 | 14% |
| Rb–H | 3.061 | 1 | 0.0530 | 0.0605 | 0.0798 | 0.1050 | 0.1470 | 0.1909 | 26% |
| Rb–H | 3.098 | 1 | 0.0451 | 0.0646 | 0.0958 | 0.1308 | 0.1865 | 0.2438 | 10% |
| Rb–H | 3.130 | 1 | 0.0351 | 0.0441 | 0.0595 | 0.0774 | 0.1068 | 0.1376 | 27% |
| Rb–H | 3.144 | 1 | 0.0730 | 0.1168 | 0.1928 | 0.2748 | 0.4019 | 0.5308 | 21% |
| Rb–H | 3.174 | 1 | 0.0700 | 0.0967 | 0.1485 | 0.2078 | 0.3013 | 0.3967 | 18% |
| Rb–H | 3.182 | 1 | 0.0659 | 0.0974 | 0.1545 | 0.2175 | 0.3159 | 0.4162 | 23% |
| Rb–H | 3.224 | 1 | 0.0243 | 0.0348 | 0.0503 | 0.0667 | 0.0924 | 0.1190 | 12% |
| Rb–H | 3.252 | 1 | 0.0410 | 0.0574 | 0.0838 | 0.1132 | 0.1603 | 0.2089 | 5% |
| Rb–H | 3.271 | 1 | 0.1384 | 0.3655 | 0.6847 | 1.0119 | 1.5071 | 2.0044 | 17% |
| Rb–H | 3.308 | 1 | 0.1135 | 0.2844 | 0.5258 | 0.7741 | 1.1506 | 1.5291 | 19% |
| Rb–H | 3.411 | 1 | 0.1039 | 0.2294 | 0.4168 | 0.6107 | 0.9057 | 1.2026 | −1% |
| Rb–H | 3.509 | 1 | 0.0775 | 0.1463 | 0.2491 | 0.3587 | 0.5275 | 0.6982 | 0% |
| Rb–H | 3.544 | 1 | 0.0947 | 0.2087 | 0.3724 | 0.5436 | 0.8047 | 1.0679 | −1% |
| Rb–H | 3.618 | 1 | 0.1741 | 0.4319 | 0.8153 | 1.2080 | 1.8017 | 2.3974 | −3% |
| Cs–H | 2.836 | 1 | 0.0189 | 0.0217 | 0.0266 | 0.0325 | 0.0423 | 0.0528 | 57% |
| Cs–H | 2.895 | 1 | 0.0153 | 0.0189 | 0.0246 | 0.0308 | 0.0405 | 0.0506 | 49% |
| Cs–H | 2.911 | 1 | 0.0246 | 0.0271 | 0.0315 | 0.0372 | 0.0475 | 0.0589 | 53% |
| Cs–H | 2.935 | 1 | 0.0283 | 0.0304 | 0.0346 | 0.0406 | 0.0518 | 0.0644 | 57% |
| Cs–H | 2.967 | 1 | 0.0251 | 0.0278 | 0.0326 | 0.0386 | 0.0494 | 0.0614 | 48% |
| Cs–H | 2.995 | 1 | 0.0281 | 0.0304 | 0.0350 | 0.0413 | 0.0529 | 0.0658 | 43% |
| Cs–H | 3.039 | 1 | 0.0282 | 0.0315 | 0.0374 | 0.0450 | 0.0585 | 0.0733 | 39% |
| Cs–H | 3.041 | 1 | 0.0171 | 0.0228 | 0.0314 | 0.0401 | 0.0538 | 0.0680 | 24% |
| Cs–H | 3.098 | 1 | 0.0295 | 0.0330 | 0.0396 | 0.0480 | 0.0629 | 0.0792 | 48% |
| Cs–H | 3.105 | 1 | 0.0486 | 0.0548 | 0.0700 | 0.0906 | 0.1255 | 0.1623 | 36% |
| Cs–H | 3.130 | 1 | 0.0460 | 0.0494 | 0.0608 | 0.0772 | 0.1056 | 0.1357 | 42% |
| Cs–H | 3.161 | 1 | 0.0498 | 0.0526 | 0.0642 | 0.0818 | 0.1123 | 0.1447 | 39% |
| Cs–H | 3.162 | 1 | 0.0446 | 0.0498 | 0.0633 | 0.0813 | 0.1119 | 0.1443 | 37% |
| Cs–H | 3.167 | 1 | 0.0317 | 0.0370 | 0.0464 | 0.0579 | 0.0776 | 0.0988 | 38% |
| Cs–H | 3.185 | 1 | 0.0363 | 0.0530 | 0.0775 | 0.1047 | 0.1480 | 0.1928 | 61% |
| Cs–H | 3.224 | 1 | 0.0588 | 0.0848 | 0.1296 | 0.1801 | 0.2597 | 0.3412 | 66% |
| Cs–H | 3.234 | 1 | 0.0424 | 0.0567 | 0.0801 | 0.1072 | 0.1510 | 0.1965 | 50% |
| Cs–H | 3.262 | 1 | 0.0232 | 0.0318 | 0.0445 | 0.0580 | 0.0794 | 0.1017 | 16% |
| Cs–H | 3.297 | 1 | 0.0693 | 0.1092 | 0.1759 | 0.2493 | 0.3636 | 0.4798 | 63% |
| Cs–H | 3.579 | 1 | 0.0800 | 0.1643 | 0.2861 | 0.4145 | 0.6113 | 0.8100 | −1% |
| Cs–H | 3.630 | 1 | 0.0446 | 0.0643 | 0.0952 | 0.1299 | 0.1852 | 0.2421 | 20% |
| Cs–H | 3.774 | 1 | 0.1755 | 0.5097 | 0.9720 | 1.4431 | 2.1544 | 2.8676 | −4% |
| H–Au | 1.726 | 1 | 0.0111 | 0.0111 | 0.0112 | 0.0114 | 0.0118 | 0.0125 | 76% |
| H–Au | 1.734 | 1 | 0.0113 | 0.0114 | 0.0115 | 0.0116 | 0.0121 | 0.0128 | 75% |

Where a shell is narrow, a measurement sees its thermal σ² and the static variance of its lengths added together. By kind, and split at any gap of over 0.2 Å, these are:

| Pair | Contacts in the primitive cell | Mean length (Å) | Static variance (Å²) | Thermal σ² at 20 K (Å²) | At 300 K | Range of lengths (Å) | Range of σ² at 300 K |
| --- | --- | --- | --- | --- | --- | --- | --- |
| H–H | 3 | 0.747 | 0.0000 | 0.0078 | 0.0078 | 0.746 to 0.748 | 0.0077 to 0.0078 |
| Zn–H | 16 | 1.718 | 0.0091 | 0.0144 | 0.0153 | 1.584 to 1.870 | 0.0099 to 0.0241 |
| Rb–H | 23 | 3.119 | 0.0619 | 0.0581 | 0.2665 | 2.758 to 3.618 | 0.0358 to 1.2080 |
| Cs–H from 2.84 Å | 19 | 3.087 | 0.0171 | 0.0350 | 0.0759 | 2.836 to 3.297 | 0.0308 to 0.2493 |
| Cs–H from 3.58 Å | 3 | 3.661 | 0.0068 | 0.1000 | 0.6625 | 3.579 to 3.774 | 0.1299 to 1.4431 |
| H–Au | 2 | 1.730 | 0.0000 | 0.0112 | 0.0115 | 1.726 to 1.734 | 0.0114 to 0.0116 |

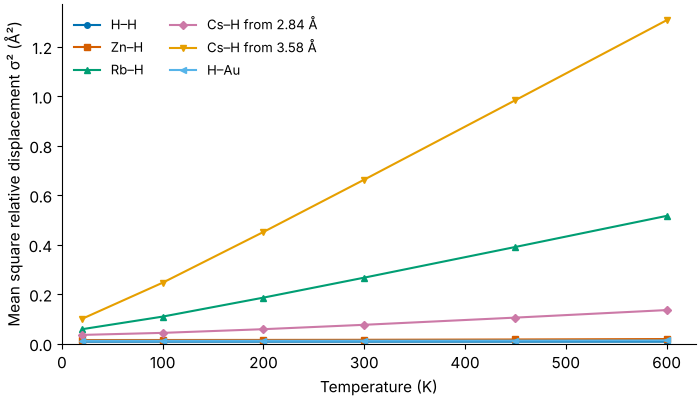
The mean σ² of each kind of near contact in S148. A stiff bond has a small value that rises slowly.

#### Pair distribution

Every pair within 13.5 Å adds a Gaussian of variance σ² at its distance. With ρᵢⱼ(r) the pairs of two elements per Å and per atom, each counted from both of its atoms, ρ the atoms per Å³ and w an element's weight, G(r) = Σ wᵢ·wⱼ·ρᵢⱼ(r)/(⟨w⟩²·r) − 4πr·ρ. Here ρ = 1/16.446. For X-rays w is taken as the atomic number. At 300 K, in 1/Å²:

| r (Å) | X-rays |
| --- | --- |
| 1.20 | −0.91 |
| 1.30 | −0.99 |
| 1.40 | −1.05 |
| 1.50 | −1.06 |
| 1.60 | −1.05 |
| 1.70 | −1.08 |
| 1.80 | −1.21 |
| 1.90 | −1.36 |
| 2.00 | −1.49 |
| 2.10 | −1.59 |
| 2.20 | −1.66 |
| 2.30 | −1.69 |
| 2.40 | −0.88 |
| 2.50 | 3.55 |
| 2.60 | 6.66 |
| 2.70 | 2.89 |
| 2.80 | −0.08 |
| 2.90 | −0.94 |
| 3.00 | −0.88 |
| 3.10 | −0.81 |
| 3.20 | −1.12 |
| 3.30 | −1.25 |
| 3.40 | −0.70 |
| 3.50 | 0.34 |
| 3.60 | 1.29 |
| 3.70 | 1.67 |
| 3.80 | 1.37 |
| 3.90 | 0.64 |
| 4.00 | −0.06 |
| 4.10 | −0.38 |
| 4.20 | −0.36 |
| 4.30 | −0.30 |
| 4.40 | −0.36 |
| 4.50 | −0.34 |
| 4.60 | −0.03 |
| 4.70 | 0.45 |
| 4.80 | 0.55 |
| 4.90 | 0.26 |
| 5.00 | 0.12 |
| 5.10 | 0.06 |
| 5.20 | −0.17 |
| 5.30 | −0.52 |
| 5.40 | −0.83 |
| 5.50 | −1.07 |
| 5.60 | −1.24 |
| 5.70 | −1.30 |
| 5.80 | −1.13 |
| 5.90 | −0.65 |
| 6.00 | 0.00 |
| 6.10 | 0.42 |
| 6.20 | 0.29 |
| 6.30 | −0.32 |
| 6.40 | −1.06 |
| 6.50 | −1.57 |
| 6.60 | −1.67 |
| 6.70 | −1.39 |
| 6.80 | −0.81 |
| 6.90 | −0.15 |
| 7.00 | 0.35 |
| 7.10 | 0.62 |
| 7.20 | 0.69 |
| 7.30 | 0.55 |
| 7.40 | 0.17 |
| 7.50 | −0.27 |
| 7.60 | −0.41 |
| 7.70 | −0.14 |
| 7.80 | 0.08 |
| 7.90 | −0.17 |
| 8.00 | −0.65 |

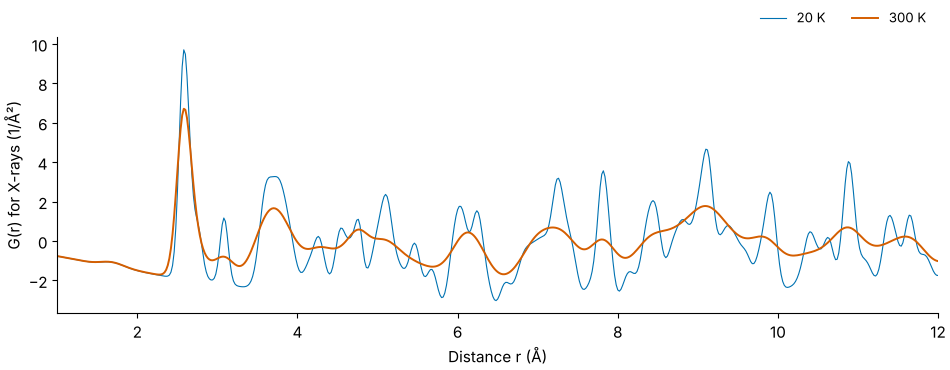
The reduced pair distribution function of S148 at 20 and 300 K, weighted for X-rays. The peaks' widths come from harmonic vibration alone, with no instrument's blur.

#### Kinetic energies and isotopes

An atom's kinetic energy K is half of its share of every mode's energy, and its mean force constant is its mass times its mean square angular frequency. K exceeds the classical 3kT/2 by an amount that, when hot, goes as the force constant over the mass, so among one element's sites the stiffest draws the heavy isotopes most. Modes too soft to count elsewhere are given their classical energy here. For a nominal isotope one unit heavier than the element's mean mass m, whether or not it has one, ln β = (K/kT − 3/2)/(m + 1), to first order in the mass. For the first site below at 300 K that is (106.501/25.852 − 1.5)/(1.01 + 1) = 1304.61×10⁻³. Between two phases at equilibrium the difference of their 1000 ln β is the vibrational part of the fractionation, per thousand. In the heaviest elements the nucleus's size matters more.

| Element | Atoms | Nearest neighbour (Å) | K at 20 K (meV) | K at 300 K | K at 600 K | Force constant (N/m) | 1000 ln β at 300 K | At 600 K |
| --- | --- | --- | --- | --- | --- | --- | --- | --- |
| H | 1 | 0.748 | 92.815 | 106.501 | 135.112 | 188 | 1304.61 | 554.38 |
| H | 1 | 0.747 | 90.044 | 105.058 | 134.568 | 189 | 1276.81 | 549.13 |
| H | 1 | 0.746 | 89.474 | 105.151 | 134.746 | 191 | 1278.60 | 550.85 |
| H | 1 | 0.747 | 90.996 | 105.612 | 134.848 | 190 | 1287.48 | 551.83 |
| H | 1 | 0.748 | 90.496 | 105.996 | 134.984 | 189 | 1294.88 | 553.14 |
| H | 1 | 0.746 | 89.197 | 105.012 | 134.589 | 190 | 1275.92 | 549.33 |
| H | 1 | 1.752 | 89.780 | 92.784 | 111.233 | 60 | 1040.37 | 324.37 |
| H | 1 | 1.720 | 89.814 | 93.060 | 111.680 | 61 | 1045.68 | 328.68 |
| H | 1 | 1.610 | 84.712 | 90.537 | 112.043 | 65 | 997.09 | 332.18 |
| H | 1 | 1.752 | 88.315 | 91.742 | 110.615 | 59 | 1020.30 | 318.42 |
| H | 1 | 1.721 | 89.734 | 93.518 | 112.235 | 62 | 1054.50 | 334.03 |
| H | 1 | 1.608 | 86.285 | 91.911 | 112.973 | 67 | 1023.53 | 341.13 |
| H | 1 | 1.734 | 86.629 | 91.740 | 112.190 | 64 | 1020.25 | 333.59 |
| H | 1 | 1.584 | 84.779 | 91.538 | 113.729 | 71 | 1016.36 | 348.42 |
| H | 1 | 1.627 | 86.953 | 91.300 | 111.808 | 64 | 1011.77 | 329.91 |
| H | 1 | 1.726 | 87.042 | 92.227 | 112.721 | 66 | 1029.63 | 338.70 |
| H | 1 | 1.590 | 83.082 | 90.228 | 112.712 | 68 | 991.12 | 338.62 |
| H | 1 | 1.625 | 86.575 | 91.150 | 111.800 | 64 | 1008.88 | 329.84 |
| Zn | 1 | 1.610 | 13.929 | 41.222 | 78.911 | 150 | 1.42 | 0.39 |
| Zn | 1 | 1.584 | 13.153 | 41.124 | 78.890 | 150 | 1.37 | 0.39 |
| Zn | 1 | 1.627 | 13.102 | 40.820 | 78.676 | 123 | 1.19 | 0.33 |
| Zn | 1 | 1.608 | 13.827 | 41.211 | 78.907 | 149 | 1.42 | 0.39 |
| Zn | 1 | 1.625 | 12.989 | 40.810 | 78.673 | 123 | 1.18 | 0.33 |
| Zn | 1 | 1.590 | 12.879 | 41.071 | 78.859 | 147 | 1.34 | 0.38 |
| Rb | 1 | 2.773 | 5.791 | 39.105 | 77.722 | 23 | 0.15 | 0.04 |
| Rb | 1 | 2.758 | 6.064 | 39.133 | 77.736 | 24 | 0.16 | 0.04 |
| Cs | 1 | 2.911 | 5.066 | 39.031 | 77.684 | 27 | 0.07 | 0.02 |
| Cs | 1 | 2.836 | 5.732 | 39.106 | 77.722 | 35 | 0.09 | 0.02 |
| Au | 1 | 1.734 | 8.478 | 39.674 | 78.028 | 153 | 0.18 | 0.05 |
| Au | 1 | 1.726 | 8.359 | 39.638 | 78.011 | 147 | 0.17 | 0.04 |

### Limits

As a test, six supercells were drawn from the harmonic phonons' own distribution of displacements, with zero-point motion. This is the rms force that the harmonic constants miss in them, as a share of the whole, at the first of 100, 300 and 600 K where it passes 40%. A large share need not shift an element's mean frequency much.

| T (K) | All atoms of S148 | H | Zn | Rb | Cs | Au |
| --- | --- | --- | --- | --- | --- | --- |
| 100 | 88% | 93% | 42% | 70% | 54% | 53% |

The motion is harmonic, so the peaks are symmetric. These values have no error bar of their own. For these phonons DFT's structure of S148 was relaxed afresh in the learned potential, which changed it by 0.0% in volume and up to 0.30 Å in an atom's place. The phonons are those of the result, which can differ from the search's structure too. With the force constants interpolated between the supercell's own wave vectors, S148 has imaginary modes down to 0.29i THz, which are left out of any sum that meets them. At q = (1/2, 0, 1/2) in the conventional cell's reciprocal axes, interpolation gives 0.27i THz, and a supercell that holds that wave vector gives 0.27i THz. So the potential has a weak instability there, and values that hang on the lowest modes are unsure. In S148 88% of the rms force at 100 K isn't harmonic, so its values at that temperature and above are rough. No separate long-range electric term is added to the phonons, so the splitting of longitudinal from transverse optical modes is missing at Γ and rough near it. The Rb–H shell has no clear end, as the next distance after 3.618 Å is 3.824 Å. The Cs–H shell has no clear end, as the next distance after 3.774 Å is 4.135 Å. No G(r) is given for neutrons, since the mean scattering length that divides it is near zero or isn't tabulated. Hydrogen's ln β is rough, since it is first order in a mass that doubles.

## Optical properties of CsRbZn3AuH9 in polymorph S148

It is one ordered structure, in space group P1.

#### Set-up

The cell has 30 atoms, and these vectors in Å, which fix the axes x, y and z and all fractional coordinates: a₁ = (7.1446, -0.0274, -0.0061); a₂ = (0.4351, 7.8246, -0.0536); a₃ = (2.5525, 0.3931, 8.8146). The ground state is that of r²SCAN+rVV10 in VASP, at 600 eV on a 4×3×3 mesh, with 164 valence electrons.

```
       N       E                     dE             d eps       ncg     rms          rms(c)
DAV:   1    -0.300580598084E+03   -0.30058E+03   -0.93274E+00  7194   0.640E+01    0.277E+01
DAV:   2    -0.299542397556E+03    0.10382E+01   -0.29675E+00  7302   0.441E+01    0.189E+01
DAV:   3    -0.299624734875E+03   -0.82337E-01   -0.17593E+00  7626   0.198E+01    0.524E+00
DAV:   4    -0.299571601666E+03    0.53133E-01   -0.45570E-01  7086   0.220E+01    0.214E+00
DAV:   5    -0.299571497341E+03    0.10432E-03   -0.87541E-02  7167   0.839E+00    0.817E-01
DAV:   6    -0.299574564342E+03   -0.30670E-02   -0.36004E-02  7914   0.237E+00    0.157E+00
DAV:   7    -0.299574720844E+03   -0.15650E-03   -0.66909E-03  7869   0.875E-01    0.939E-01
DAV:   8    -0.299574742462E+03   -0.21618E-04   -0.22298E-03  8301   0.553E-01    0.117E+00
DAV:   9    -0.299574755406E+03   -0.12943E-04   -0.14414E-03  7923   0.803E-01    0.106E-01
DAV:  10    -0.299574751195E+03    0.42103E-05   -0.47041E-04  7824   0.305E-01    0.201E-01
DAV:  11    -0.299574734334E+03    0.16862E-04   -0.15322E-04  7608   0.246E-01    0.203E-01
DAV:  12    -0.299574718690E+03    0.15644E-04   -0.35140E-05  5196   0.115E-01    0.418E-02
DAV:  13    -0.299574707355E+03    0.11335E-04   -0.49519E-05  4683   0.112E-01    0.207E-02
DAV:  14    -0.299574712148E+03   -0.47934E-05   -0.21558E-05  3450   0.593E-02
   1 F= -.29957471E+03 E0= -.29957471E+03  d E =-.124849E-90
```

Its density was then held while many empty bands were found on other meshes. ε₂ is the sum of the squared dipoles of all the vertical transitions at each energy, broadened by Gaussians of 0.1 eV, since tetrahedra need too much memory in so large a cell. This treats electrons and holes as independent, so it has no excitons, no local fields and no transitions that need a phonon. These are the optical run's main settings.

```
ENCUT = 600
NBANDS = 230
ISMEAR = 0
SIGMA = 0.1
METAGGA = R2SCAN
LUSE_VDW = True
BPARAM = 11.95
CPARAM = 0.0093
ICHARG = 11
LOPTICS = True
OMEGAMAX = 120
NEDOS = 12001
CSHIFT = 1e-06
```

#### Convergence

Both meshes are moved off Γ by half a step, along each axis that has more than one point. A point that lies right on a light band's edge gives that edge too much weight. Here the edge isn't at Γ, so the mesh whose least direct gap is nearer the true one may overshoot, and the other fall short.

On the 4×4×4 mesh VASP's real part begins with the static tensor:

```
  frequency dependent      REAL DIELECTRIC FUNCTION (independent particle, no local field effects) density-density
     E(ev)        X           Y           Z
    0.000000    3.852606    7.084881    4.463804
```

On the 6×6×5 mesh VASP's real part begins with the static tensor:

```
  frequency dependent      REAL DIELECTRIC FUNCTION (independent particle, no local field effects) density-density
     E(ev)        X           Y           Z
    0.000000    3.864407   10.266221    4.483335
```

| Mesh | Distinct points | Bands | Complete to (eV) | Least direct gap (eV) | ε₁(0) along x | Along y | Along z | Mean |
| --- | --- | --- | --- | --- | --- | --- | --- | --- |
| 4×4×4 | 32 | 240 | 23.02 | 1.443 | 3.852 | 7.071 | 4.463 | 5.129 |
| 6×6×5 | 90 | 240 | 22.71 | 1.151 | 3.864 | 10.241 | 4.483 | 6.196 |

A run is complete up to its top band's lowest level, measured from the valence top. VASP rounds the number of bands up to suit its processors, so two meshes can have unlike numbers. The finer mesh is the one used from here on. As a check, the static limit was also summed directly from the dipoles at the mesh's points, as ε = 1 + (8π e²/V) Σ w r²/ΔE, where r² is the squared dipole as a mean over x, y and z, with e² = 14.400 eV Å, V = 493.15 Å³ and w each point's weight with its spins. That gives 6.197, against 6.205 from VASP. Up to 20 eV, where both runs are complete, this sum is 5.028 on the coarser mesh and 6.094 on the finer. The table shows how this sum and the oscillator strengths build up with the transitions' energy.

| Up to (eV) | ε₁(0) so far | Electrons' worth of strength |
| --- | --- | --- |
| 2 | 3.134 | 1.21 |
| 3 | 3.314 | 1.66 |
| 4 | 3.754 | 3.70 |
| 5 | 4.285 | 7.56 |
| 6 | 4.800 | 13.08 |
| 7 | 5.123 | 17.89 |
| 8 | 5.307 | 21.58 |
| 9 | 5.440 | 25.00 |
| 10 | 5.537 | 28.11 |
| 12 | 5.695 | 34.94 |
| 14 | 5.841 | 43.73 |
| 16 | 5.954 | 52.81 |
| 18 | 6.034 | 61.08 |
| 20 | 6.094 | 68.80 |
| 22 | 6.133 | 74.89 |
| 24 | 6.157 | 79.41 |
| 26 | 6.174 | 83.21 |
| 28 | 6.186 | 86.14 |
| 30 | 6.192 | 87.96 |
| all | 6.197 | 91.52 |

A complete set of bands would give about the cell's 164 electrons, so 72 are missing, all in transitions above 22.71 eV. One electron's strength at the energy ΔE adds (4π e² ħ²/mV)/ΔE² = 2.80 eV²/ΔE² to the static permittivity. So the permittivity here is too low, by at most 72 × 2.80/22.71² = 0.39, and by less as far as those transitions lie higher.

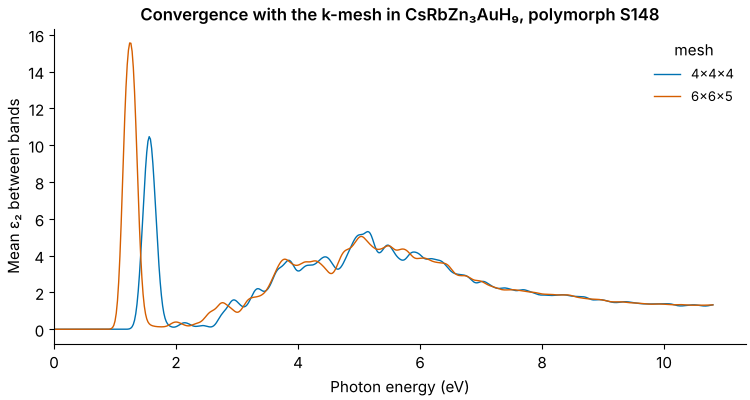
The mean ε₂ of transitions between bands on each k-mesh, as calculated, with no shift and no further smoothing.

#### The gap

The band edges were sought on the finer mesh and in a further run at the held density, at Γ and at the band edges' own points. These are VASP's levels in eV round the gap, where the edges and the least direct gap lie.

```
 k-point     2 :       0.0000   -0.5000   -0.5000
  band No.  band energies     occupation
     81       0.2996      2.00000
     82       2.0365      2.00000
     83       2.8474      0.00000
     84       3.5679      0.00000
 k-point     3 :      -0.5000   -0.5000   -0.5000
  band No.  band energies     occupation
     81       0.2975      2.00000
     82       2.0196      2.00000
     83       2.8216      0.00000
     84       3.3172      0.00000
```

So r²SCAN+rVV10 has the valence top at (0, -0.5, -0.5) and the conduction bottom at (-0.5, -0.5, -0.5), and its gap is 2.8216 − 2.0365 = 0.785 eV. The least direct gap is 0.802 eV, at (-0.5, -0.5, -0.5).

A semilocal functional tends to make gaps too narrow, so the levels were calculated again in the hybrid HSE06. A gap needs fewer k-points than a spectrum does. It was run at 500 eV on a 3×3×2 mesh, with the band edges' own points added at no weight where the mesh lacks them. r²SCAN was run first with the same settings and no rVV10, to give the starting orbitals and a gap to compare with.

```
 k-point    11 :       0.0000   -0.5000   -0.5000
  band No.  band energies     occupation
     81       0.3311      2.00000
     82       2.0821      0.00000
     83       2.8970      0.00000
     84       3.6415      0.00000
 k-point    12 :      -0.5000   -0.5000   -0.5000
  band No.  band energies     occupation
     81       0.3283      2.00000
     82       2.0660      0.00000
     83       2.8691      0.00000
     84       3.3795      0.00000
```

Filled bands are counted from the number of electrons, so the lower half of each point's levels is filled. VASP prints other occupations for some, since it smears them, and points of no weight don't set its Fermi level.

Its gap is 2.8691 − 2.0821 = 0.787 eV, and its least direct gap among these few points 0.803 eV. The hybrid then took these settings and cycles.

```
ENCUT = 500
NBANDS = 95
GGA = PE
LHFCALC = True
HFSCREEN = 0.20787
PRECFOCK = Fast
```

```
       N       E                     dE             d eps       ncg     rms          rms(c)
DAV:   1    -0.948436624623E+02   -0.94844E+02   -0.22297E+00  3805   0.459E+01    0.146E+01
DAV:   2    -0.949613715765E+02   -0.11771E+00   -0.12588E+00  3740   0.886E+00    0.157E+01
DAV:   3    -0.949574980488E+02    0.38735E-02   -0.73315E-02  3760   0.467E+00    0.131E+01
DAV:   4    -0.949570120527E+02    0.48600E-03   -0.18566E-02  3765   0.203E+00    0.102E+01
DAV:   5    -0.949571457885E+02   -0.13374E-03   -0.31919E-03  2665   0.631E-01    0.767E+00
DAV:   6    -0.949571302008E+02    0.15588E-04   -0.10923E-03  1820   0.266E-01    0.585E+00
DAV:   7    -0.949571064181E+02    0.23783E-04   -0.35568E-04  1530   0.198E-01
   1 F= -.94957106E+02 E0= -.94957106E+02  d E =-.277114E-21
```

These are its levels at every point that was run.

```
 k-point     1 :       0.0000    0.0000    0.0000
  band No.  band energies     occupation
     81       0.1593      2.00000
     82       0.4031      2.00000
     83       3.9691      0.00000
     84       4.5253      0.00000
 k-point     2 :       0.3333    0.0000    0.0000
  band No.  band energies     occupation
     81       0.2192      2.00000
     82       0.3745      2.00000
     83       3.5367      0.00000
     84       4.2086      0.00000
 k-point     3 :       0.0000    0.3333    0.0000
  band No.  band energies     occupation
     81      -0.0708      2.00000
     82       1.4310      2.00000
     83       3.6880      0.00000
     84       3.9380      0.00000
 k-point     4 :       0.3333    0.3333    0.0000
  band No.  band energies     occupation
     81      -0.0048      2.00000
     82       1.4231      2.00000
     83       3.5209      0.00000
     84       3.6470      0.00000
 k-point     5 :      -0.3333    0.3333    0.0000
  band No.  band energies     occupation
     81      -0.0278      2.00000
     82       1.4099      2.00000
     83       3.4089      0.00000
     84       3.6868      0.00000
 k-point     6 :       0.0000    0.0000    0.5000
  band No.  band energies     occupation
     81       0.0416      2.00000
     82       0.3749      2.00000
     83       3.9304      0.00000
     84       4.2859      0.00000
 k-point     7 :       0.3333    0.0000    0.5000
  band No.  band energies     occupation
     81       0.0793      2.00000
     82       0.3313      2.00000
     83       3.4646      0.00000
     84       4.2876      0.00000
 k-point     8 :       0.0000    0.3333    0.5000
  band No.  band energies     occupation
     81      -0.0171      2.00000
     82       1.4691      2.00000
     83       3.5725      0.00000
     84       3.8902      0.00000
 k-point     9 :       0.3333    0.3333    0.5000
  band No.  band energies     occupation
     81      -0.0186      2.00000
     82       1.4451      2.00000
     83       3.5332      0.00000
     84       3.7441      0.00000
 k-point    10 :      -0.3333    0.3333    0.5000
  band No.  band energies     occupation
     81      -0.0125      2.00000
     82       1.4421      2.00000
     83       3.5113      0.00000
     84       3.5632      0.00000
 k-point    11 :       0.0000   -0.5000   -0.5000
  band No.  band energies     occupation
     81       0.0220      2.00000
     82       2.0015      0.00000
     83       3.0052      0.00000
     84       3.8377      0.00000
 k-point    12 :      -0.5000   -0.5000   -0.5000
  band No.  band energies     occupation
     81       0.0194      2.00000
     82       1.9849      0.00000
     83       2.9756      0.00000
     84       3.5266      0.00000
```

The valence top lies at (0, -0.5, -0.5) and the conduction bottom at (-0.5, -0.5, -0.5), so the gap is 2.9756 − 2.0015 = 0.974 eV. Among these points the least direct gap is 0.991 eV, at (-0.5, -0.5, -0.5). At the same settings the hybrid thus changes the gap by +0.187 eV. Those settings, with no rVV10, a lower cutoff and fewer points, take the gap from r²SCAN+rVV10's 0.785 to 0.787 eV, which no error bar here covers. Against the gap of the spectrum's own bands, HSE06's lies 0.9741 − 0.7851 = 0.1890 eV higher. Moving all their empty levels up by that puts their least direct gap at 0.802 + 0.189 = 0.99 eV.

For an error bar both were run again on a 2×2×2 mesh. First r²SCAN, then HSE06:

```
 k-point     7 :       0.0000    0.5000    0.5000
  band No.  band energies     occupation
     81       0.3372      2.00000
     82       2.0751      2.00000
     83       2.8892      0.00000
     84       3.6432      0.00000
 k-point     8 :       0.5000    0.5000    0.5000
  band No.  band energies     occupation
     81       0.3335      2.00000
     82       2.0597      2.00000
     83       2.8623      0.00000
     84       3.3837      0.00000
```

```
 k-point     7 :       0.0000    0.5000    0.5000
  band No.  band energies     occupation
     81       0.0288      2.00000
     82       1.9359      2.00000
     83       3.0570      0.00000
     84       3.8394      0.00000
 k-point     8 :       0.5000    0.5000    0.5000
  band No.  band energies     occupation
     81       0.0255      2.00000
     82       1.9194      2.00000
     83       3.0282      0.00000
     84       3.5352      0.00000
```

Here the gaps are 2.8623 − 2.0751 = 0.787 eV and 3.0282 − 1.9359 = 1.092 eV, so the hybrid's change is +0.305 eV. HSE06's gaps on the two meshes differ by |0.9741 − 1.0923| = 0.1182 eV.

Heavy atoms' orbitals make up part of the band edges, so r²SCAN was also run with spinors and spin–orbit coupling, self-consistently on a 2×2×2 mesh with the band edges' own points added. These are the edges without the coupling, and then with it, where each level holds one electron.

```
 k-point     7 :       0.0000    0.5000    0.5000
  band No.  band energies     occupation
     81       0.1341      2.00000
     82       1.8719      2.00000
     83       2.6858      0.00000
     84       3.4393      0.00000
 k-point     8 :       0.5000    0.5000    0.5000
  band No.  band energies     occupation
     81       0.1304      2.00000
     82       1.8564      2.00000
     83       2.6588      0.00000
     84       3.1805      0.00000
```

```
 k-point     7 :       0.0000    0.5000    0.5000
  band No.  band energies     occupation
    161       0.1303      1.00000
    162       0.1303      1.00000
    163       1.8637      1.00000
    164       1.8637      1.00000
    165       2.6804      0.00000
    166       2.6804      0.00000
    167       3.4401      0.00000
    168       3.4401      0.00000
 k-point     8 :       0.5000    0.5000    0.5000
  band No.  band energies     occupation
    161       0.1276      1.00000
    162       0.1276      1.00000
    163       1.8454      1.00000
    164       1.8454      1.00000
    165       2.6464      0.00000
    166       2.6464      0.00000
    167       3.1884      0.00000
    168       3.1884      0.00000
```

The gap goes from 2.6588 − 1.8719 = 0.787 eV to 2.6464 − 1.8637 = 0.783 eV, a change of -0.004 eV. Added to HSE06's gap, that gives 0.97 eV. The spectrum below leaves the coupling out.

#### Which transitions are allowed

A transition's oscillator strength along an axis is f = ΔE |r|² / (ħ²/2m), with r the dipole between its two states, read from VASP's file WAVEDER. It is added up over degenerate levels, for one spin. ħ²/2m is 3.810 eV Å². Here and below, physical constants are CODATA's. V1 is the highest filled band and C1 the lowest empty one. Here a transition counts as allowed if f reaches 0.05 along some axis, as forbidden if it stays under 0.001, and as weak in between. These are the lowest at the points of the further run, among those from at most the 11 highest filled bands to at most the 7 lowest empty ones, with r²SCAN+rVV10's own energies.

At (-0.083, -0.417, 0.3):

| ΔE (eV) | From | To | r² along x, y, z (Å²) | f along x | f along y | f along z | Kind |
| --- | --- | --- | --- | --- | --- | --- | --- |
| 1.151 | V1 (Zn p 37%, Au p 28% and Zn s 11%) | C1 (Zn p 29%, Au d 27% and Zn s 16%) | 0.0611, 18.3256, 0.0659 | 0.0185 | 5.5362 | 0.0199 | allowed |
| 1.676 | V1 (Zn p 37%, Au p 28% and Zn s 11%) | C2 (Zn p 24% and Au p 23%) | 0.1515, 0.1407, 0.0057 | 0.0666 | 0.0619 | 0.0025 | allowed |
| 1.959 | V1 (Zn p 37%, Au p 28% and Zn s 11%) | C3 (Zn p 27% and Au p 11%) | 0.0314, 0.1218, 0.0286 | 0.0161 | 0.0626 | 0.0147 | allowed |
| 2.654 | V1 (Zn p 37%, Au p 28% and Zn s 11%) | C4 (Zn s 14%, Cs d 14% and H s 11%) | 0.1419, 0.4780, 0.0132 | 0.0989 | 0.3330 | 0.0092 | allowed |
| 2.757 | V2 (H s 26%, Zn p 26%, Au d 17%, Au p 13% and Zn d 11%) | C1 (Zn p 29%, Au d 27% and Zn s 16%) | 0.0087, 0.0284, 0.7948 | 0.0063 | 0.0206 | 0.5752 | allowed |
| 2.960 | V1 (Zn p 37%, Au p 28% and Zn s 11%) | C5 (Zn s 13%, H s 12%, Zn p 12% and Cs d 12%) | 0.0051, 0.4205, 0.6392 | 0.0040 | 0.3267 | 0.4966 | allowed |
| 3.070 | V3 (H s 26%, Zn p 24%, Au d 19%, Zn d 11% and Au p 11%) | C1 (Zn p 29%, Au d 27% and Zn s 16%) | 0.0223, 0.0223, 0.2748 | 0.0180 | 0.0179 | 0.2214 | allowed |
| 3.282 | V2 (H s 26%, Zn p 26%, Au d 17%, Au p 13% and Zn d 11%) | C2 (Zn p 24% and Au p 23%) | 0.0644, 0.1345, 0.0139 | 0.0555 | 0.1158 | 0.0120 | allowed |
| 3.296 | V1 (Zn p 37%, Au p 28% and Zn s 11%) | C6 (Zn s 25% and Cs d 14%) | 0.0455, 0.7834, 0.1195 | 0.0394 | 0.6776 | 0.1034 | allowed |
| 3.405 | V1 (Zn p 37%, Au p 28% and Zn s 11%) | C7 (Zn s 18%, Zn p 12% and Cs d 12%) | 0.0606, 0.4366, 0.3053 | 0.0542 | 0.3902 | 0.2729 | allowed |
| 3.565 | V2 (H s 26%, Zn p 26%, Au d 17%, Au p 13% and Zn d 11%) | C3 (Zn p 27% and Au p 11%) | 0.0242, 0.0633, 0.0539 | 0.0227 | 0.0593 | 0.0505 | allowed |
| 3.594 | V3 (H s 26%, Zn p 24%, Au d 19%, Zn d 11% and Au p 11%) | C2 (Zn p 24% and Au p 23%) | 0.0206, 0.1675, 0.0616 | 0.0194 | 0.1580 | 0.0581 | allowed |

At (0, -0.5, -0.5):

| ΔE (eV) | From | To | r² along x, y, z (Å²) | f along x | f along y | f along z | Kind |
| --- | --- | --- | --- | --- | --- | --- | --- |
| 0.811 | V1 (Zn p 39%, Au p 33% and Zn s 10%) | C1 (Au d 31%, Zn p 28% and Zn s 16%) | 0.2848, 63.2317, 0.0903 | 0.0606 | 13.4580 | 0.0192 | allowed |
| 1.531 | V1 (Zn p 39%, Au p 33% and Zn s 10%) | C2 (Zn p 23%, Au p 21% and H s 11%) | 0.1193, 0.0820, 0.0550 | 0.0479 | 0.0330 | 0.0221 | weak |
| 1.707 | V1 (Zn p 39%, Au p 33% and Zn s 10%) | C3 (Zn p 25%) | 0.1070, 0.0248, 0.1525 | 0.0479 | 0.0111 | 0.0683 | allowed |
| 2.513 | V1 (Zn p 39%, Au p 33% and Zn s 10%) | C4 (Zn s 15%, H s 13%, Cs d 12% and Au p 11%) | 0.0697, 0.0108, 0.4921 | 0.0460 | 0.0071 | 0.3246 | allowed |
| 2.548 | V2 (H s 26%, Zn p 26%, Au d 16%, Au p 13% and Zn d 11%) | C1 (Au d 31%, Zn p 28% and Zn s 16%) | 0.0322, 0.0511, 0.8745 | 0.0216 | 0.0342 | 0.5848 | allowed |
| 2.744 | V1 (Zn p 39%, Au p 33% and Zn s 10%) | C5 (Zn s 25%, Rb s 14% and Cs d 12%) | 0.0412, 0.0065, 0.3986 | 0.0297 | 0.0046 | 0.2871 | allowed |
| 2.921 | V3 (H s 26%, Zn p 24%, Au d 18%, Au p 12% and Zn d 11%) | C1 (Au d 31%, Zn p 28% and Zn s 16%) | 0.0000, 0.0150, 0.0012 | 0.0000 | 0.0115 | 0.0009 | weak |
| 3.071 | V1 (Zn p 39%, Au p 33% and Zn s 10%) | C6 (Zn s 20%, Au s 14%, Cs d 12% and Zn p 10%) | 0.0070, 2.3716, 0.0186 | 0.0057 | 1.9115 | 0.0150 | allowed |
| 3.268 | V2 (H s 26%, Zn p 26%, Au d 16%, Au p 13% and Zn d 11%) | C2 (Zn p 23%, Au p 21% and H s 11%) | 0.0597, 0.1162, 0.0580 | 0.0512 | 0.0997 | 0.0498 | allowed |
| 3.346 | V1 (Zn p 39%, Au p 33% and Zn s 10%) | C7 (Zn p 17%, Cs d 16%, Zn s 11%, Au p 11% and H s 10%) | 0.0148, 0.2930, 0.0807 | 0.0130 | 0.2574 | 0.0709 | allowed |
| 3.444 | V2 (H s 26%, Zn p 26%, Au d 16%, Au p 13% and Zn d 11%) | C3 (Zn p 25%) | 0.0094, 0.1480, 0.0026 | 0.0085 | 0.1338 | 0.0023 | allowed |
| 3.590 | V4 (H s 38%, Zn d 18%, Zn p 16% and Au d 15%) | C1 (Au d 31%, Zn p 28% and Zn s 16%) | 0.0010, 0.0005, 0.0023 | 0.0010 | 0.0005 | 0.0022 | weak |

At (-0.5, -0.5, -0.5):

| ΔE (eV) | From | To | r² along x, y, z (Å²) | f along x | f along y | f along z | Kind |
| --- | --- | --- | --- | --- | --- | --- | --- |
| 0.802 | V1 (Zn p 38%, Au p 32% and Zn s 10%) | C1 (Au d 31%, Zn p 27% and Zn s 17%) | 0.1625, 68.1045, 0.0079 | 0.0342 | 14.3360 | 0.0017 | allowed |
| 1.298 | V1 (Zn p 38%, Au p 32% and Zn s 10%) | C2 (Au p 29%, Zn p 14%, H s 13% and Zn d 12%) | 0.2217, 0.8169, 0.1150 | 0.0755 | 0.2782 | 0.0392 | allowed |
| 1.707 | V1 (Zn p 38%, Au p 32% and Zn s 10%) | C3 (Zn p 27%, Zn s 17% and Au d 10%) | 0.0021, 0.0443, 0.0975 | 0.0009 | 0.0198 | 0.0437 | weak |
| 2.048 | V1 (Zn p 38%, Au p 32% and Zn s 10%) | C4 (Au p 23%, Cs d 19%, Zn d 11% and Zn s 10%) | 0.0006, 0.0367, 0.0000 | 0.0003 | 0.0197 | 0.0000 | weak |
| 2.468 | V1 (Zn p 38%, Au p 32% and Zn s 10%) | C5 (Zn s 30%, Zn p 12%, H s 11%, Rb d 10% and Cs d 10%) | 0.2539, 0.1196, 0.6440 | 0.1645 | 0.0775 | 0.4172 | allowed |
| 2.524 | V2 (H s 26%, Zn p 26%, Au d 17%, Au p 12% and Zn d 11%) | C1 (Au d 31%, Zn p 27% and Zn s 17%) | 0.0041, 0.1337, 0.6985 | 0.0027 | 0.0886 | 0.4627 | allowed |
| 2.751 | V3 (H s 31%, Zn p 27%, Zn d 12%, Au d 12% and Au p 10%) | C1 (Au d 31%, Zn p 27% and Zn s 17%) | 0.0023, 0.0016, 0.0100 | 0.0017 | 0.0012 | 0.0072 | weak |
| 2.972 | V1 (Zn p 38%, Au p 32% and Zn s 10%) | C6 (Cs d 18%, Zn p 12%, H s 11% and Zn s 11%) | 0.0001, 0.6003, 0.5815 | 0.0001 | 0.4683 | 0.4536 | allowed |
| 3.020 | V2 (H s 26%, Zn p 26%, Au d 17%, Au p 12% and Zn d 11%) | C2 (Au p 29%, Zn p 14%, H s 13% and Zn d 12%) | 0.1122, 0.1665, 0.0146 | 0.0889 | 0.1320 | 0.0116 | allowed |
| 3.246 | V3 (H s 31%, Zn p 27%, Zn d 12%, Au d 12% and Au p 10%) | C2 (Au p 29%, Zn p 14%, H s 13% and Zn d 12%) | 0.0015, 0.0006, 0.0136 | 0.0013 | 0.0005 | 0.0116 | weak |
| 3.254 | V1 (Zn p 38%, Au p 32% and Zn s 10%) | C7 (Cs d 31%) | 0.0753, 0.3000, 0.1191 | 0.0643 | 0.2562 | 0.1017 | allowed |
| 3.289 | V4 (H s 41%, Zn p 20%, Zn d 18% and Au d 13%) | C1 (Au d 31%, Zn p 27% and Zn s 17%) | 0.0069, 0.0240, 0.0022 | 0.0060 | 0.0207 | 0.0019 | weak |

At Γ:

| ΔE (eV) | From | To | r² along x, y, z (Å²) | f along x | f along y | f along z | Kind |
| --- | --- | --- | --- | --- | --- | --- | --- |
| 3.101 | V1 (Zn p 35%, H s 21%, Au p 18% and Zn s 11%) | C1 (Au p 25%, Zn p 23% and H s 12%) | 0.0004, 0.0534, 0.0004 | 0.0003 | 0.0434 | 0.0003 | weak |
| 3.276 | V2 (Zn p 26%, H s 25%, Zn d 15% and Au p 14%) | C1 (Au p 25%, Zn p 23% and H s 12%) | 0.0027, 0.0005, 0.0262 | 0.0023 | 0.0004 | 0.0225 | weak |
| 3.580 | V1 (Zn p 35%, H s 21%, Au p 18% and Zn s 11%) | C2 (Cs d 17%, H s 12%, Zn p 12% and Rb d 11%) | 0.1333, 0.0010, 0.0469 | 0.1253 | 0.0009 | 0.0441 | allowed |
| 3.756 | V2 (Zn p 26%, H s 25%, Zn d 15% and Au p 14%) | C2 (Cs d 17%, H s 12%, Zn p 12% and Rb d 11%) | 0.0595, 0.0571, 1.0731 | 0.0587 | 0.0563 | 1.0577 | allowed |
| 3.795 | V1 (Zn p 35%, H s 21%, Au p 18% and Zn s 11%) | C3 (Cs d 19%, Zn p 11%, Au p 11% and H s 10%) | 0.0167, 0.0334, 0.0542 | 0.0167 | 0.0333 | 0.0540 | allowed |
| 3.895 | V3 (Zn p 25%, Au d 24%, H s 22% and Au p 11%) | C1 (Au p 25%, Zn p 23% and H s 12%) | 0.1481, 0.0150, 0.1715 | 0.1514 | 0.0153 | 0.1754 | allowed |
| 3.970 | V2 (Zn p 26%, H s 25%, Zn d 15% and Au p 14%) | C3 (Cs d 19%, Zn p 11%, Au p 11% and H s 10%) | 0.0005, 0.0138, 0.7078 | 0.0005 | 0.0143 | 0.7375 | allowed |
| 4.117 | V1 (Zn p 35%, H s 21%, Au p 18% and Zn s 11%) | C4 (Zn p 26%, Au d 13% and H s 11%) | 0.0132, 0.1219, 0.0126 | 0.0142 | 0.1317 | 0.0136 | allowed |
| 4.290 | V1 (Zn p 35%, H s 21%, Au p 18% and Zn s 11%) | C5 (Cs d 21% and Rb s 18%) | 0.0056, 0.0026, 0.0060 | 0.0063 | 0.0029 | 0.0067 | weak |
| 4.292 | V2 (Zn p 26%, H s 25%, Zn d 15% and Au p 14%) | C4 (Zn p 26%, Au d 13% and H s 11%) | 0.0113, 0.0023, 0.0022 | 0.0127 | 0.0026 | 0.0025 | weak |
| 4.359 | V4 (H s 44%, Zn p 22% and Zn d 22%) | C1 (Au p 25%, Zn p 23% and H s 12%) | 0.0634, 0.0007, 0.0123 | 0.0725 | 0.0008 | 0.0141 | allowed |
| 4.374 | V3 (Zn p 25%, Au d 24%, H s 22% and Au p 11%) | C2 (Cs d 17%, H s 12%, Zn p 12% and Rb d 11%) | 0.0236, 0.0398, 0.0176 | 0.0271 | 0.0457 | 0.0202 | weak |

The lowest transition, at (-0.5, -0.5, -0.5), goes from Zn p 38%, Au p 32% and Zn s 10% to Au d 31%, Zn p 27% and Zn s 17%. It is allowed, with f = 14.336 along y.

#### The spectrum

These are rows of VASP's imaginary part, every 0.1 eV and then every 0.5, on the 6×6×5 mesh, from just under the gap, before any shift.

```
  frequency dependent IMAGINARY DIELECTRIC FUNCTION (independent particle, no local field effects) density-density
     E(ev)      X         Y         Z
    0.600000    0.000000    0.000000    0.000000
    0.700000    0.000000    0.000000    0.000000
    0.800000    0.000000    0.000039    0.000000
    0.900000    0.000082    0.020513    0.000041
    1.000000    0.006048    1.555408    0.002906
    1.100000    0.065200   17.961518    0.037120
    1.200000    0.128286   41.980891    0.136555
    1.300000    0.123820   41.091203    0.219036
    1.400000    0.129573   17.005953    0.206962
    1.500000    0.091719    2.583630    0.121486
    1.600000    0.055104    0.512028    0.080001
    1.700000    0.074248    0.288109    0.059333
    1.800000    0.064762    0.276854    0.074287
    1.900000    0.107358    0.495026    0.179253
    2.000000    0.166683    0.780965    0.224813
    2.100000    0.111028    0.613968    0.138991
    2.200000    0.047061    0.454258    0.077583
    2.300000    0.039028    0.728840    0.066416
    2.400000    0.055094    1.007702    0.111032
    2.500000    0.130780    1.810201    0.255863
    2.600000    0.198798    2.229299    0.649295
    2.700000    0.283277    1.662206    1.993283
    2.800000    0.379282    1.342111    2.474523
    2.900000    0.422152    1.396995    1.636603
    3.000000    0.346457    1.315218    1.125423
    3.100000    0.434240    1.826585    1.388900
    3.200000    0.694187    2.439512    1.800801
    3.300000    0.907750    2.383162    1.970523
    3.400000    1.227110    2.248396    2.119651
    3.500000    1.844194    2.282665    2.586543
    3.600000    2.565133    2.537686    3.613575
    3.700000    2.227400    3.086645    5.314503
    3.800000    2.020868    3.523230    5.865810
    3.900000    2.405910    3.144332    5.128261
    4.000000    2.586798    2.979828    4.892725
    4.100000    2.501869    3.154571    5.361774
    4.200000    2.497465    3.161936    5.246171
    4.300000    2.769930    3.094776    5.229624
    4.400000    2.946525    2.689850    4.826429
    4.500000    2.765882    2.310097    4.186922
    4.600000    2.766294    2.709572    4.114586
    4.700000    2.989925    3.801432    5.010830
    4.800000    3.281657    4.095702    5.590796
    4.900000    4.240962    4.071662    5.346668
    5.000000    5.385022    3.968175    5.668309
    5.100000    5.276151    3.604875    5.806160
    5.200000    4.630306    3.435634    5.538402
    5.300000    4.421306    3.560421    5.063903
    5.400000    4.945027    3.601774    4.701107
    5.500000    5.059555    3.647833    4.866025
    5.600000    4.734263    3.569210    4.607980
    5.700000    4.672304    3.640806    4.716417
    5.800000    4.419646    3.490751    4.743374
    5.900000    4.295291    3.162121    4.254860
    6.000000    4.462848    3.018548    4.108300
    6.100000    4.548876    3.102201    3.916818
    6.200000    4.341822    3.087595    3.678825
    6.300000    4.313881    2.995676    3.522709
    6.400000    4.394529    2.934137    3.402292
    6.500000    4.118105    2.773392    3.112880
    6.600000    3.622447    2.530602    2.762831
    6.700000    3.446807    2.531299    2.743754
    6.800000    3.307231    2.495765    2.694311
    6.900000    3.146475    2.226167    2.604504
    7.000000    3.108962    2.133545    2.572471
    7.100000    2.912383    2.070917    2.331030
    7.200000    2.757208    1.927322    2.232991
    7.300000    2.580866    1.822866    2.170025
    7.400000    2.452958    1.838497    2.129974
    7.500000    2.483020    1.836888    2.122105
    7.600000    2.382108    1.871140    2.110347
    7.700000    2.261200    1.891348    2.042178
    7.800000    2.203233    1.812805    2.041536
    7.900000    2.126260    1.781282    2.060936
    8.000000    2.017192    1.720266    2.026783
    8.100000    2.010307    1.686305    2.014995
    8.200000    2.029391    1.655586    1.943781
    8.300000    2.021869    1.672284    1.895781
    8.400000    2.001016    1.709666    1.898376
    8.500000    1.904349    1.708258    1.818785
    8.600000    1.811982    1.631187    1.747267
    8.700000    1.747795    1.562508    1.714808
    8.800000    1.676115    1.562368    1.695126
    8.900000    1.640850    1.540561    1.694984
    9.000000    1.606062    1.460550    1.689241
    9.100000    1.540024    1.405577    1.586333
    9.200000    1.540414    1.393786    1.521133
    9.300000    1.522166    1.382097    1.563182
    9.400000    1.484494    1.367855    1.518992
    9.500000    1.500562    1.351488    1.439678
    9.600000    1.502062    1.343147    1.382561
    9.700000    1.446040    1.323719    1.365571
    9.800000    1.426126    1.292055    1.366302
    9.900000    1.480804    1.278713    1.361617
   10.000000    1.498313    1.237933    1.346528
   10.100000    1.505440    1.183710    1.317762
   10.200000    1.537168    1.141086    1.325874
   10.300000    1.534273    1.134052    1.338829
   10.400000    1.515358    1.124856    1.306681
   10.500000    1.515184    1.117996    1.289728
   10.600000    1.493289    1.135543    1.306191
   10.700000    1.457777    1.174637    1.300576
   10.800000    1.472359    1.203347    1.296693
   11.000000    1.504821    1.165164    1.255289
   11.500000    1.664464    1.359137    1.362991
   12.000000    1.563930    1.357445    1.349145
   12.500000    1.453822    1.575684    1.439298
   13.000000    1.416107    1.802081    1.475286
   13.500000    1.431633    1.504623    1.425846
   14.000000    1.386851    1.501977    1.314653
   14.500000    1.407740    1.533417    1.287587
   15.000000    1.341304    1.284660    1.267949
   15.500000    1.271618    1.294024    1.254606
   16.000000    1.191570    1.222549    1.234970
   16.500000    1.146301    1.100460    1.122142
   17.000000    1.057490    1.033728    1.060967
   17.500000    1.013893    1.039346    1.053759
   18.000000    1.036000    1.006382    0.948060
   18.500000    0.971473    0.889043    0.958288
   19.000000    0.926334    0.881560    0.908787
   19.500000    0.901428    0.828613    0.851358
   20.000000    0.824487    0.804429    0.811613
   20.500000    0.685975    0.697825    0.717434
   21.000000    0.596018    0.621111    0.651781
   21.500000    0.545138    0.554140    0.551760
   22.000000    0.523034    0.531044    0.508856
   22.500000    0.466321    0.482470    0.449686
```

Every transition under 30 eV was moved up by the 0.189 eV that brings the gap to HSE06's, with its dipole kept, and ε₁ was found again. That takes the mean static permittivity from 6.20 to 5.82, with principal values from 3.76 to 9.34.

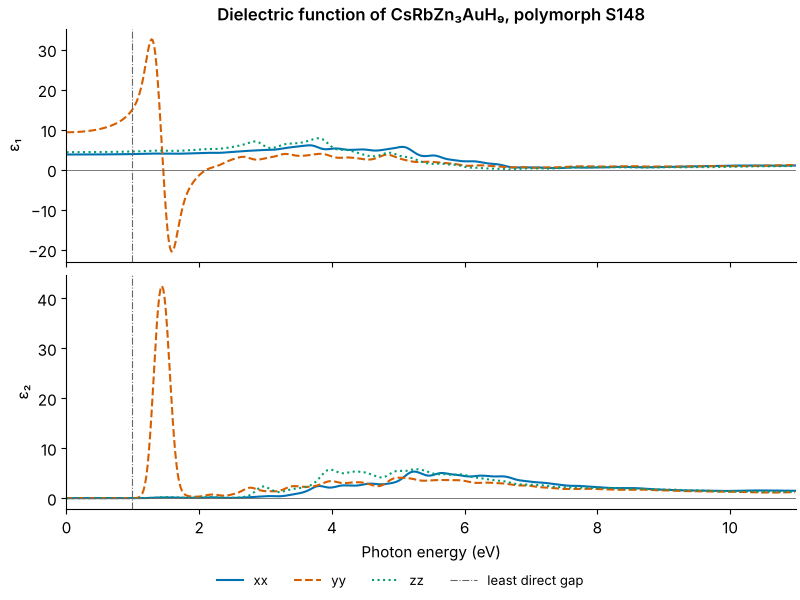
The real (top) and imaginary (bottom) diagonal parts of the dielectric tensor from independent transitions in r²SCAN+rVV10, moved up by 0.19 eV to HSE06's gap, smoothed by 0.05 eV.

The table gives the tensor that results, in the axes above, each value as a mean over 0.02 eV. The complex index is n + ik = √ε, the absorption coefficient is α = 4πk/λ, and the reflectance face on is |(√ε − 1)/(√ε + 1)|². In the table n, k and α are those of the mean of the tensor's diagonal, and R is the mean over its three principal polarisations.

| Energy (eV) | ε₁ xx | ε₁ yy | ε₁ zz | ε₁ xy | ε₁ xz | ε₁ yz | ε₂ xx | ε₂ yy | ε₂ zz | ε₂ xy | ε₂ xz | ε₂ yz | n | k | α (1/µm) | R (%) |
| --- | --- | --- | --- | --- | --- | --- | --- | --- | --- | --- | --- | --- | --- | --- | --- | --- |
| 0.0 | 3.78 | 9.32 | 4.36 | 0.25 | 0.06 | -0.05 | 0.00 | 0.00 | 0.00 | 0.00 | 0.00 | 0.00 | 2.413 | 0.000 | 0.00 | 16.1 |
| 0.1 | 3.78 | 9.35 | 4.36 | 0.26 | 0.06 | -0.05 | 0.00 | 0.00 | 0.00 | 0.00 | 0.00 | 0.00 | 2.415 | 0.000 | 0.00 | 16.1 |
| 0.2 | 3.78 | 9.44 | 4.37 | 0.26 | 0.06 | -0.06 | 0.00 | 0.00 | 0.00 | 0.00 | 0.00 | 0.00 | 2.421 | 0.000 | 0.00 | 16.2 |
| 0.3 | 3.79 | 9.59 | 4.37 | 0.27 | 0.07 | -0.06 | 0.00 | 0.00 | 0.00 | 0.00 | 0.00 | 0.00 | 2.432 | 0.000 | 0.00 | 16.3 |
| 0.4 | 3.79 | 9.81 | 4.38 | 0.28 | 0.07 | -0.07 | 0.00 | 0.00 | 0.00 | 0.00 | 0.00 | 0.00 | 2.449 | 0.000 | 0.00 | 16.5 |
| 0.5 | 3.80 | 10.13 | 4.40 | 0.29 | 0.07 | -0.07 | 0.00 | 0.00 | 0.00 | 0.00 | 0.00 | 0.00 | 2.471 | 0.000 | 0.00 | 16.7 |
| 0.6 | 3.81 | 10.56 | 4.41 | 0.31 | 0.07 | -0.08 | 0.00 | 0.00 | 0.00 | 0.00 | 0.00 | 0.00 | 2.502 | 0.000 | 0.00 | 17.0 |
| 0.7 | 3.82 | 11.14 | 4.44 | 0.34 | 0.07 | -0.10 | 0.00 | 0.00 | 0.00 | 0.00 | 0.00 | 0.00 | 2.543 | 0.000 | 0.00 | 17.4 |
| 0.8 | 3.84 | 11.96 | 4.46 | 0.38 | 0.07 | -0.11 | 0.00 | 0.00 | 0.00 | 0.00 | 0.00 | 0.00 | 2.599 | 0.000 | 0.00 | 17.9 |
| 0.9 | 3.86 | 13.15 | 4.49 | 0.44 | 0.07 | -0.14 | 0.00 | 0.00 | 0.00 | 0.00 | 0.00 | 0.00 | 2.677 | 0.000 | 0.00 | 18.5 |
| 1.0 | 3.88 | 15.01 | 4.53 | 0.53 | 0.07 | -0.17 | 0.00 | 0.00 | 0.00 | 0.00 | 0.00 | 0.00 | 2.794 | 0.000 | 0.00 | 19.5 |
| 1.1 | 3.92 | 18.40 | 4.57 | 0.70 | 0.07 | -0.22 | 0.00 | 0.03 | 0.00 | 0.00 | 0.00 | 0.00 | 2.994 | 0.002 | 0.02 | 20.8 |
| 1.2 | 3.97 | 26.63 | 4.63 | 1.12 | 0.08 | -0.28 | 0.01 | 2.03 | 0.00 | 0.12 | 0.00 | 0.04 | 3.428 | 0.099 | 1.21 | 23.3 |
| 1.3 | 4.02 | 36.17 | 4.72 | 1.53 | 0.07 | -0.70 | 0.07 | 20.23 | 0.04 | 1.10 | 0.02 | 0.22 | 3.963 | 0.856 | 11.28 | 26.4 |
| 1.4 | 3.99 | 17.62 | 4.77 | 0.45 | 0.03 | -1.50 | 0.13 | 44.14 | 0.15 | 2.13 | -0.01 | -0.83 | 3.607 | 2.053 | 29.13 | 28.9 |
| 1.5 | 3.97 | -13.43 | 4.72 | -0.89 | 0.08 | -0.10 | 0.13 | 40.09 | 0.23 | 1.76 | -0.06 | -2.15 | 2.449 | 2.753 | 41.85 | 31.6 |
| 1.6 | 3.97 | -22.98 | 4.66 | -1.21 | 0.11 | 1.20 | 0.13 | 13.90 | 0.19 | 0.62 | -0.02 | -1.16 | 0.988 | 2.400 | 38.91 | 35.5 |
| 1.7 | 3.97 | -12.65 | 4.70 | -0.79 | 0.09 | 0.99 | 0.08 | 1.86 | 0.11 | 0.16 | -0.02 | -0.28 | 0.288 | 1.189 | 20.48 | 39.2 |
| 1.8 | 4.04 | -6.27 | 4.79 | -0.57 | 0.10 | 0.69 | 0.05 | 0.45 | 0.08 | 0.04 | -0.02 | -0.07 | 0.930 | 0.105 | 1.91 | 40.2 |
| 1.9 | 4.08 | -3.22 | 4.90 | -0.41 | 0.11 | 0.50 | 0.07 | 0.28 | 0.06 | -0.02 | -0.04 | 0.01 | 1.386 | 0.050 | 0.96 | 39.7 |
| 2.0 | 4.14 | -1.32 | 5.04 | -0.29 | 0.15 | 0.37 | 0.07 | 0.29 | 0.08 | -0.02 | -0.03 | -0.01 | 1.619 | 0.044 | 0.90 | 36.0 |
| 2.1 | 4.21 | -0.02 | 5.14 | -0.22 | 0.15 | 0.33 | 0.12 | 0.55 | 0.19 | 0.00 | -0.02 | -0.07 | 1.766 | 0.081 | 1.72 | 16.2 |
| 2.2 | 4.19 | 0.57 | 5.12 | -0.17 | 0.17 | 0.36 | 0.17 | 0.78 | 0.22 | 0.02 | -0.02 | -0.09 | 1.818 | 0.107 | 2.39 | 11.1 |
| 2.3 | 4.19 | 1.07 | 5.20 | -0.19 | 0.19 | 0.38 | 0.10 | 0.57 | 0.13 | 0.06 | 0.00 | -0.05 | 1.868 | 0.072 | 1.68 | 9.7 |
| 2.4 | 4.29 | 1.88 | 5.39 | -0.23 | 0.20 | 0.36 | 0.04 | 0.44 | 0.07 | 0.00 | 0.01 | -0.02 | 1.964 | 0.048 | 1.16 | 10.3 |
| 2.5 | 4.41 | 2.57 | 5.65 | -0.16 | 0.22 | 0.34 | 0.04 | 0.76 | 0.07 | -0.06 | 0.00 | 0.01 | 2.052 | 0.071 | 1.79 | 11.8 |
| 2.6 | 4.54 | 3.09 | 5.97 | -0.12 | 0.26 | 0.23 | 0.06 | 1.10 | 0.12 | -0.06 | 0.01 | 0.00 | 2.133 | 0.100 | 2.65 | 13.2 |
| 2.7 | 4.66 | 3.28 | 6.39 | -0.04 | 0.30 | 0.23 | 0.14 | 1.93 | 0.28 | -0.11 | 0.05 | -0.24 | 2.193 | 0.178 | 4.88 | 14.8 |
| 2.8 | 4.76 | 2.56 | 7.03 | 0.11 | 0.37 | 0.61 | 0.20 | 2.15 | 0.76 | -0.01 | 0.10 | -0.30 | 2.200 | 0.236 | 6.70 | 15.5 |
| 2.9 | 4.86 | 2.46 | 6.98 | 0.06 | 0.34 | 0.76 | 0.29 | 1.60 | 2.16 | 0.13 | 0.28 | 0.11 | 2.205 | 0.306 | 9.01 | 14.9 |
| 3.0 | 4.92 | 2.85 | 5.61 | 0.05 | 0.20 | 0.47 | 0.39 | 1.35 | 2.39 | 0.16 | 0.28 | 0.28 | 2.137 | 0.322 | 9.80 | 14.1 |
| 3.1 | 4.93 | 3.14 | 5.32 | -0.03 | 0.18 | 0.38 | 0.42 | 1.39 | 1.55 | 0.30 | 0.26 | 0.14 | 2.129 | 0.262 | 8.25 | 13.8 |
| 3.2 | 5.11 | 3.59 | 5.87 | -0.17 | 0.15 | 0.49 | 0.34 | 1.33 | 1.11 | 0.29 | 0.22 | 0.16 | 2.214 | 0.210 | 6.80 | 14.7 |
| 3.3 | 5.42 | 4.04 | 6.45 | -0.26 | 0.18 | 0.34 | 0.46 | 1.94 | 1.45 | 0.25 | 0.20 | 0.27 | 2.319 | 0.277 | 9.26 | 16.6 |
| 3.4 | 5.61 | 3.68 | 6.53 | -0.34 | 0.23 | 0.29 | 0.72 | 2.47 | 1.83 | 0.19 | 0.19 | 0.00 | 2.324 | 0.360 | 12.39 | 17.3 |
| 3.5 | 5.78 | 3.40 | 6.63 | -0.42 | 0.31 | 0.64 | 0.93 | 2.34 | 2.00 | 0.08 | 0.29 | -0.11 | 2.327 | 0.378 | 13.40 | 17.4 |
| 3.6 | 6.01 | 3.50 | 6.96 | -0.38 | 0.28 | 0.97 | 1.27 | 2.24 | 2.14 | -0.04 | 0.41 | 0.15 | 2.377 | 0.396 | 14.45 | 17.8 |
| 3.7 | 6.15 | 3.71 | 7.51 | -0.39 | 0.22 | 1.01 | 1.94 | 2.27 | 2.64 | -0.07 | 0.58 | 0.52 | 2.451 | 0.466 | 17.49 | 18.8 |
| 3.8 | 5.47 | 3.98 | 7.99 | -0.38 | -0.15 | 1.04 | 2.56 | 2.59 | 3.79 | -0.24 | 0.58 | 0.92 | 2.485 | 0.600 | 23.11 | 19.9 |
| 3.9 | 5.00 | 3.89 | 7.25 | -0.22 | -0.17 | 0.62 | 2.19 | 3.20 | 5.49 | -0.34 | 0.16 | 1.49 | 2.436 | 0.744 | 29.42 | 20.5 |
| 4.0 | 5.25 | 3.25 | 5.54 | -0.06 | 0.24 | -0.10 | 2.06 | 3.49 | 5.79 | -0.32 | 0.03 | 1.44 | 2.313 | 0.817 | 33.14 | 20.6 |
| 4.1 | 5.31 | 2.88 | 4.88 | 0.04 | 0.58 | -0.38 | 2.46 | 3.10 | 5.06 | -0.27 | 0.42 | 1.04 | 2.233 | 0.793 | 32.94 | 19.5 |
| 4.2 | 4.98 | 3.07 | 5.00 | 0.16 | 0.38 | -0.35 | 2.58 | 2.98 | 4.94 | -0.11 | 0.96 | 0.91 | 2.228 | 0.785 | 33.41 | 19.3 |
| 4.3 | 4.91 | 3.00 | 4.67 | 0.02 | -0.14 | -0.61 | 2.47 | 3.14 | 5.35 | 0.07 | 1.00 | 0.89 | 2.209 | 0.827 | 36.04 | 19.9 |
| 4.4 | 5.05 | 2.81 | 4.13 | -0.09 | -0.21 | -0.79 | 2.52 | 3.20 | 5.29 | 0.01 | 0.78 | 0.45 | 2.171 | 0.846 | 37.71 | 20.0 |
| 4.5 | 5.05 | 2.52 | 3.61 | -0.10 | -0.26 | -0.47 | 2.81 | 3.07 | 5.20 | 0.00 | 0.93 | 0.16 | 2.118 | 0.871 | 39.73 | 19.8 |
| 4.6 | 4.79 | 2.50 | 3.30 | -0.13 | -0.58 | -0.30 | 2.94 | 2.62 | 4.72 | -0.02 | 0.96 | 0.33 | 2.056 | 0.834 | 38.87 | 18.6 |
| 4.7 | 4.75 | 3.05 | 3.39 | -0.16 | -0.88 | -0.44 | 2.74 | 2.30 | 4.16 | 0.01 | 0.74 | 0.41 | 2.068 | 0.742 | 35.34 | 17.8 |
| 4.8 | 5.03 | 3.82 | 4.15 | -0.34 | -0.87 | -0.64 | 2.79 | 2.80 | 4.16 | -0.01 | 0.39 | 0.28 | 2.208 | 0.736 | 35.82 | 19.0 |
| 4.9 | 5.22 | 3.61 | 4.30 | -0.41 | -0.73 | -0.58 | 3.01 | 3.90 | 5.10 | -0.29 | 0.37 | -0.18 | 2.270 | 0.881 | 43.77 | 21.3 |
| 5.0 | 5.59 | 2.83 | 3.51 | -0.26 | -0.86 | -0.08 | 3.35 | 4.11 | 5.56 | -0.46 | 0.43 | -0.20 | 2.221 | 0.977 | 49.49 | 22.4 |
| 5.1 | 5.77 | 2.42 | 3.20 | -0.02 | -1.11 | 0.12 | 4.40 | 4.07 | 5.35 | -0.61 | 0.28 | 0.04 | 2.209 | 1.042 | 53.87 | 23.2 |
| 5.2 | 4.79 | 2.03 | 3.00 | 0.24 | -1.18 | 0.21 | 5.39 | 3.92 | 5.73 | -0.38 | -0.16 | 0.42 | 2.152 | 1.165 | 61.41 | 24.2 |
| 5.3 | 3.65 | 1.85 | 2.25 | 0.16 | -0.83 | -0.14 | 5.22 | 3.58 | 5.80 | -0.31 | -0.40 | 0.79 | 2.011 | 1.210 | 64.99 | 23.5 |
| 5.4 | 3.28 | 1.99 | 1.69 | 0.24 | -0.66 | -0.60 | 4.58 | 3.45 | 5.51 | -0.24 | -0.28 | 0.71 | 1.923 | 1.174 | 64.26 | 22.7 |
| 5.5 | 3.60 | 1.97 | 1.39 | 0.13 | -0.76 | -0.83 | 4.46 | 3.57 | 4.99 | -0.19 | -0.22 | 0.47 | 1.903 | 1.141 | 63.62 | 22.7 |
| 5.6 | 3.42 | 1.81 | 1.57 | 0.18 | -0.80 | -0.99 | 5.00 | 3.61 | 4.71 | -0.33 | -0.48 | 0.22 | 1.905 | 1.166 | 66.18 | 23.1 |
| 5.7 | 2.71 | 1.65 | 1.40 | 0.39 | -0.59 | -0.99 | 5.03 | 3.64 | 4.85 | -0.33 | -0.54 | -0.16 | 1.846 | 1.221 | 70.53 | 23.6 |
| 5.8 | 2.47 | 1.51 | 1.26 | 0.59 | -0.67 | -0.81 | 4.74 | 3.57 | 4.60 | -0.12 | -0.54 | -0.36 | 1.788 | 1.203 | 70.74 | 23.1 |
| 5.9 | 2.20 | 1.31 | 1.20 | 0.51 | -0.60 | -0.73 | 4.65 | 3.65 | 4.76 | 0.23 | -0.91 | -0.52 | 1.762 | 1.237 | 73.97 | 23.4 |
| 6.0 | 2.06 | 0.97 | 0.64 | 0.22 | -0.13 | -0.48 | 4.39 | 3.46 | 4.70 | 0.36 | -1.01 | -0.74 | 1.671 | 1.252 | 76.15 | 23.2 |
| 6.1 | 2.11 | 0.94 | 0.48 | -0.01 | 0.08 | -0.17 | 4.30 | 3.12 | 4.21 | 0.26 | -0.77 | -0.70 | 1.617 | 1.199 | 74.10 | 21.9 |
| 6.2 | 2.02 | 1.08 | 0.47 | -0.12 | 0.17 | -0.02 | 4.48 | 3.02 | 4.09 | 0.07 | -0.71 | -0.58 | 1.618 | 1.194 | 75.05 | 21.7 |
| 6.3 | 1.66 | 1.06 | 0.30 | -0.01 | 0.37 | 0.08 | 4.51 | 3.10 | 3.88 | -0.16 | -0.52 | -0.49 | 1.576 | 1.215 | 77.59 | 22.2 |
| 6.4 | 1.47 | 0.90 | 0.28 | 0.20 | 0.35 | 0.16 | 4.33 | 3.08 | 3.65 | -0.15 | -0.24 | -0.34 | 1.529 | 1.206 | 78.20 | 22.2 |
| 6.5 | 1.35 | 0.80 | 0.23 | 0.30 | 0.16 | 0.09 | 4.34 | 3.00 | 3.51 | -0.06 | -0.09 | -0.23 | 1.500 | 1.206 | 79.44 | 22.3 |
| 6.6 | 0.99 | 0.68 | 0.13 | 0.35 | 0.03 | 0.03 | 4.39 | 2.93 | 3.39 | 0.08 | -0.18 | -0.25 | 1.452 | 1.229 | 82.20 | 22.9 |
| 6.7 | 0.53 | 0.53 | -0.03 | 0.29 | 0.08 | 0.06 | 4.04 | 2.74 | 3.06 | 0.20 | -0.20 | -0.29 | 1.349 | 1.215 | 82.49 | 22.9 |
| 6.8 | 0.53 | 0.59 | 0.19 | 0.23 | 0.05 | 0.11 | 3.59 | 2.52 | 2.75 | 0.28 | -0.18 | -0.26 | 1.308 | 1.129 | 77.81 | 20.7 |
| 6.9 | 0.58 | 0.64 | 0.32 | 0.11 | 0.04 | 0.12 | 3.45 | 2.54 | 2.74 | 0.35 | -0.20 | -0.27 | 1.317 | 1.105 | 77.29 | 19.9 |
| 7.0 | 0.51 | 0.46 | 0.30 | -0.02 | 0.03 | 0.20 | 3.27 | 2.47 | 2.68 | 0.31 | -0.21 | -0.30 | 1.278 | 1.099 | 77.98 | 19.9 |
| 7.1 | 0.58 | 0.46 | 0.34 | -0.09 | 0.05 | 0.32 | 3.15 | 2.21 | 2.61 | 0.25 | -0.26 | -0.23 | 1.256 | 1.058 | 76.13 | 18.9 |
| 7.2 | 0.46 | 0.55 | 0.24 | -0.13 | 0.13 | 0.35 | 3.09 | 2.13 | 2.56 | 0.18 | -0.27 | -0.11 | 1.234 | 1.051 | 76.70 | 18.9 |
| 7.3 | 0.41 | 0.54 | 0.26 | -0.14 | 0.20 | 0.34 | 2.88 | 2.06 | 2.31 | 0.13 | -0.24 | -0.02 | 1.194 | 1.012 | 74.88 | 18.2 |
| 7.4 | 0.41 | 0.57 | 0.38 | -0.15 | 0.28 | 0.31 | 2.74 | 1.91 | 2.23 | 0.05 | -0.11 | 0.06 | 1.181 | 0.970 | 72.72 | 17.1 |
| 7.5 | 0.42 | 0.70 | 0.44 | -0.08 | 0.16 | 0.24 | 2.56 | 1.82 | 2.16 | 0.01 | 0.00 | 0.12 | 1.175 | 0.927 | 70.47 | 15.9 |
| 7.6 | 0.55 | 0.79 | 0.52 | -0.08 | 0.12 | 0.17 | 2.45 | 1.84 | 2.12 | 0.02 | -0.05 | 0.13 | 1.193 | 0.896 | 69.00 | 14.9 |
| 7.7 | 0.55 | 0.82 | 0.57 | -0.06 | 0.12 | 0.16 | 2.48 | 1.84 | 2.13 | 0.00 | -0.01 | 0.08 | 1.202 | 0.893 | 69.66 | 14.8 |
| 7.8 | 0.49 | 0.85 | 0.56 | -0.04 | 0.06 | 0.20 | 2.37 | 1.88 | 2.11 | 0.00 | -0.01 | 0.12 | 1.192 | 0.889 | 70.25 | 14.9 |
| 7.9 | 0.53 | 0.77 | 0.59 | -0.03 | 0.06 | 0.15 | 2.26 | 1.89 | 2.04 | -0.01 | -0.03 | 0.20 | 1.180 | 0.874 | 69.97 | 14.5 |
| 8.0 | 0.55 | 0.76 | 0.64 | -0.02 | 0.06 | 0.09 | 2.21 | 1.81 | 2.05 | -0.01 | -0.01 | 0.17 | 1.177 | 0.858 | 69.58 | 14.0 |
| 8.1 | 0.54 | 0.76 | 0.61 | -0.01 | 0.02 | 0.11 | 2.11 | 1.77 | 2.06 | -0.01 | 0.00 | 0.18 | 1.166 | 0.848 | 69.66 | 13.8 |
| 8.2 | 0.62 | 0.77 | 0.60 | 0.00 | 0.01 | 0.06 | 2.01 | 1.71 | 2.02 | -0.01 | -0.04 | 0.22 | 1.161 | 0.825 | 68.55 | 13.2 |
| 8.3 | 0.70 | 0.81 | 0.58 | 0.00 | 0.03 | 0.00 | 2.01 | 1.68 | 2.01 | 0.00 | -0.03 | 0.20 | 1.166 | 0.815 | 68.56 | 12.9 |
| 8.4 | 0.70 | 0.85 | 0.55 | 0.01 | -0.01 | 0.00 | 2.03 | 1.66 | 1.93 | -0.01 | -0.03 | 0.16 | 1.162 | 0.807 | 68.72 | 12.7 |
| 8.5 | 0.68 | 0.87 | 0.59 | 0.04 | -0.01 | 0.01 | 2.02 | 1.67 | 1.90 | 0.00 | -0.06 | 0.18 | 1.163 | 0.802 | 69.07 | 12.6 |
| 8.6 | 0.62 | 0.86 | 0.55 | 0.05 | 0.00 | -0.02 | 2.00 | 1.71 | 1.90 | 0.03 | -0.06 | 0.19 | 1.155 | 0.809 | 70.51 | 12.8 |
| 8.7 | 0.58 | 0.77 | 0.52 | 0.02 | -0.01 | -0.05 | 1.89 | 1.70 | 1.81 | 0.06 | -0.07 | 0.19 | 1.125 | 0.801 | 70.64 | 12.7 |
| 8.8 | 0.60 | 0.75 | 0.56 | -0.01 | -0.02 | -0.07 | 1.80 | 1.62 | 1.74 | 0.03 | -0.09 | 0.18 | 1.112 | 0.773 | 68.99 | 12.1 |
| 8.9 | 0.62 | 0.78 | 0.59 | 0.02 | 0.02 | -0.08 | 1.74 | 1.56 | 1.71 | 0.01 | -0.13 | 0.18 | 1.109 | 0.753 | 67.91 | 11.5 |
| 9.0 | 0.66 | 0.80 | 0.62 | 0.04 | 0.06 | -0.13 | 1.67 | 1.56 | 1.69 | 0.03 | -0.11 | 0.18 | 1.111 | 0.738 | 67.32 | 11.2 |
| 9.1 | 0.71 | 0.75 | 0.62 | 0.02 | 0.06 | -0.16 | 1.64 | 1.53 | 1.70 | 0.05 | -0.09 | 0.14 | 1.109 | 0.732 | 67.52 | 11.1 |
| 9.2 | 0.71 | 0.75 | 0.57 | 0.02 | 0.08 | -0.19 | 1.60 | 1.46 | 1.68 | 0.03 | -0.08 | 0.10 | 1.095 | 0.721 | 67.24 | 10.9 |
| 9.3 | 0.77 | 0.80 | 0.55 | 0.03 | 0.08 | -0.19 | 1.54 | 1.40 | 1.57 | 0.05 | -0.05 | 0.04 | 1.088 | 0.691 | 65.14 | 10.2 |
| 9.4 | 0.81 | 0.83 | 0.64 | 0.02 | 0.05 | -0.15 | 1.54 | 1.40 | 1.53 | 0.06 | -0.04 | 0.02 | 1.102 | 0.675 | 64.29 | 9.7 |
| 9.5 | 0.82 | 0.85 | 0.64 | 0.02 | 0.04 | -0.14 | 1.52 | 1.38 | 1.56 | 0.06 | -0.07 | 0.01 | 1.106 | 0.672 | 64.72 | 9.6 |
| 9.6 | 0.87 | 0.86 | 0.59 | 0.02 | 0.08 | -0.12 | 1.48 | 1.36 | 1.51 | 0.08 | -0.07 | 0.00 | 1.100 | 0.660 | 64.22 | 9.3 |
| 9.7 | 0.91 | 0.87 | 0.62 | 0.00 | 0.08 | -0.11 | 1.50 | 1.35 | 1.43 | 0.10 | -0.04 | 0.01 | 1.104 | 0.648 | 63.67 | 9.0 |
| 9.8 | 0.89 | 0.87 | 0.66 | -0.03 | 0.07 | -0.14 | 1.50 | 1.34 | 1.38 | 0.09 | -0.03 | 0.00 | 1.102 | 0.638 | 63.36 | 8.8 |
| 9.9 | 0.92 | 0.87 | 0.72 | -0.06 | 0.06 | -0.11 | 1.44 | 1.32 | 1.36 | 0.07 | -0.03 | -0.04 | 1.106 | 0.622 | 62.42 | 8.4 |
| 10.0 | 0.99 | 0.88 | 0.75 | -0.06 | 0.06 | -0.08 | 1.43 | 1.29 | 1.37 | 0.05 | -0.02 | -0.04 | 1.116 | 0.610 | 61.87 | 8.0 |
| 10.1 | 1.03 | 0.88 | 0.76 | -0.06 | 0.05 | -0.06 | 1.48 | 1.27 | 1.36 | 0.02 | -0.01 | -0.03 | 1.123 | 0.611 | 62.53 | 8.0 |
| 10.2 | 1.02 | 0.88 | 0.77 | -0.03 | 0.03 | -0.06 | 1.50 | 1.23 | 1.34 | 0.02 | -0.02 | -0.02 | 1.121 | 0.606 | 62.60 | 7.9 |
| 10.3 | 1.03 | 0.89 | 0.80 | -0.04 | 0.05 | -0.05 | 1.51 | 1.18 | 1.32 | 0.03 | -0.03 | -0.03 | 1.123 | 0.594 | 61.99 | 7.6 |
| 10.4 | 1.03 | 0.95 | 0.84 | -0.03 | 0.06 | -0.04 | 1.54 | 1.14 | 1.33 | 0.01 | 0.01 | -0.01 | 1.134 | 0.589 | 62.12 | 7.5 |
| 10.5 | 0.99 | 0.99 | 0.83 | -0.02 | 0.01 | -0.05 | 1.53 | 1.13 | 1.34 | 0.01 | 0.02 | 0.01 | 1.133 | 0.588 | 62.57 | 7.5 |
| 10.6 | 1.00 | 1.03 | 0.83 | -0.01 | -0.01 | -0.07 | 1.51 | 1.12 | 1.30 | 0.02 | -0.01 | 0.00 | 1.136 | 0.578 | 62.15 | 7.3 |
| 10.7 | 0.99 | 1.08 | 0.87 | -0.01 | -0.02 | -0.07 | 1.51 | 1.12 | 1.29 | 0.03 | -0.04 | -0.01 | 1.144 | 0.572 | 61.99 | 7.1 |
| 10.8 | 0.98 | 1.13 | 0.88 | -0.03 | -0.01 | -0.06 | 1.49 | 1.14 | 1.31 | 0.04 | -0.08 | -0.02 | 1.150 | 0.570 | 62.40 | 7.1 |
| 10.9 | 1.01 | 1.15 | 0.89 | -0.04 | 0.02 | -0.05 | 1.46 | 1.18 | 1.30 | 0.03 | -0.09 | -0.02 | 1.157 | 0.567 | 62.66 | 7.0 |
| 11.0 | 1.04 | 1.14 | 0.89 | -0.04 | 0.05 | -0.06 | 1.48 | 1.20 | 1.30 | 0.01 | -0.09 | -0.02 | 1.161 | 0.570 | 63.59 | 7.1 |
| 11.5 | 1.09 | 1.31 | 1.04 | 0.00 | 0.06 | -0.07 | 1.52 | 1.21 | 1.31 | 0.01 | -0.02 | -0.04 | 1.208 | 0.557 | 64.98 | 6.9 |
| 12.0 | 0.85 | 1.22 | 0.94 | -0.06 | 0.10 | -0.01 | 1.56 | 1.39 | 1.37 | 0.03 | -0.03 | -0.04 | 1.174 | 0.613 | 74.57 | 8.1 |
| 12.5 | 0.76 | 1.28 | 0.98 | -0.04 | 0.11 | -0.01 | 1.52 | 1.56 | 1.39 | 0.01 | 0.06 | 0.01 | 1.184 | 0.629 | 79.70 | 8.5 |
| 13.0 | 0.83 | 1.06 | 0.90 | -0.03 | 0.04 | 0.02 | 1.38 | 1.72 | 1.50 | -0.02 | 0.06 | -0.01 | 1.168 | 0.657 | 86.60 | 9.0 |
| 13.5 | 0.80 | 0.67 | 0.74 | 0.01 | -0.02 | -0.08 | 1.41 | 1.64 | 1.52 | -0.04 | 0.09 | -0.02 | 1.102 | 0.692 | 94.71 | 10.0 |
| 14.0 | 0.72 | 0.76 | 0.70 | 0.02 | -0.01 | -0.02 | 1.43 | 1.43 | 1.30 | -0.04 | 0.06 | -0.04 | 1.070 | 0.647 | 91.77 | 9.0 |
| 14.5 | 0.68 | 0.69 | 0.70 | 0.04 | -0.05 | -0.03 | 1.39 | 1.53 | 1.30 | 0.01 | 0.01 | -0.04 | 1.063 | 0.662 | 97.26 | 9.4 |
| 15.0 | 0.61 | 0.48 | 0.66 | -0.01 | -0.04 | 0.04 | 1.36 | 1.38 | 1.34 | 0.07 | -0.05 | -0.04 | 1.016 | 0.671 | 101.98 | 10.0 |
| 15.5 | 0.56 | 0.57 | 0.59 | -0.03 | 0.02 | -0.03 | 1.29 | 1.26 | 1.33 | 0.01 | -0.01 | 0.02 | 0.998 | 0.649 | 101.91 | 9.5 |
| 16.0 | 0.48 | 0.47 | 0.52 | -0.04 | 0.00 | -0.07 | 1.24 | 1.27 | 1.30 | -0.02 | -0.04 | -0.03 | 0.962 | 0.660 | 107.03 | 10.2 |
| 16.5 | 0.49 | 0.43 | 0.45 | 0.00 | 0.04 | 0.01 | 1.15 | 1.11 | 1.20 | -0.01 | 0.00 | -0.07 | 0.921 | 0.624 | 104.38 | 9.7 |
| 17.0 | 0.42 | 0.42 | 0.38 | 0.00 | 0.01 | 0.03 | 1.07 | 1.08 | 1.09 | 0.00 | -0.01 | -0.04 | 0.883 | 0.610 | 105.17 | 9.9 |
| 17.5 | 0.45 | 0.45 | 0.42 | -0.02 | 0.01 | 0.03 | 1.04 | 1.03 | 1.04 | 0.00 | 0.05 | -0.03 | 0.884 | 0.585 | 103.82 | 9.1 |
| 18.0 | 0.49 | 0.44 | 0.39 | 0.00 | -0.03 | 0.01 | 0.99 | 0.98 | 0.95 | 0.00 | 0.01 | 0.01 | 0.869 | 0.561 | 102.35 | 8.8 |
| 18.5 | 0.41 | 0.37 | 0.41 | -0.01 | -0.02 | 0.01 | 1.01 | 0.93 | 0.95 | 0.00 | -0.01 | -0.01 | 0.848 | 0.567 | 106.32 | 9.2 |
| 19.0 | 0.36 | 0.40 | 0.37 | -0.03 | -0.01 | 0.00 | 0.91 | 0.84 | 0.88 | -0.02 | 0.00 | 0.00 | 0.816 | 0.538 | 103.52 | 9.0 |
| 19.5 | 0.33 | 0.34 | 0.34 | -0.02 | 0.01 | 0.00 | 0.95 | 0.90 | 0.88 | -0.02 | -0.02 | -0.02 | 0.809 | 0.563 | 111.32 | 9.8 |
| 20.0 | 0.29 | 0.35 | 0.31 | -0.01 | -0.01 | -0.01 | 0.82 | 0.80 | 0.81 | -0.01 | 0.01 | -0.03 | 0.769 | 0.526 | 106.56 | 9.7 |
| 20.5 | 0.22 | 0.28 | 0.26 | 0.02 | 0.01 | 0.02 | 0.72 | 0.72 | 0.75 | 0.00 | -0.01 | -0.02 | 0.716 | 0.510 | 105.92 | 10.6 |
| 21.0 | 0.23 | 0.27 | 0.26 | -0.02 | 0.01 | 0.02 | 0.65 | 0.65 | 0.65 | -0.01 | -0.01 | 0.00 | 0.689 | 0.471 | 100.33 | 10.4 |
| 21.5 | 0.29 | 0.27 | 0.25 | 0.00 | -0.01 | 0.00 | 0.57 | 0.60 | 0.59 | -0.02 | -0.02 | 0.01 | 0.676 | 0.433 | 94.33 | 9.8 |
| 22.0 | 0.31 | 0.33 | 0.28 | 0.01 | 0.00 | 0.00 | 0.56 | 0.56 | 0.55 | 0.00 | -0.03 | 0.01 | 0.685 | 0.403 | 89.93 | 8.7 |
| 22.5 | 0.32 | 0.33 | 0.30 | 0.00 | 0.02 | -0.01 | 0.46 | 0.48 | 0.46 | 0.00 | -0.01 | 0.00 | 0.664 | 0.352 | 80.31 | 8.2 |

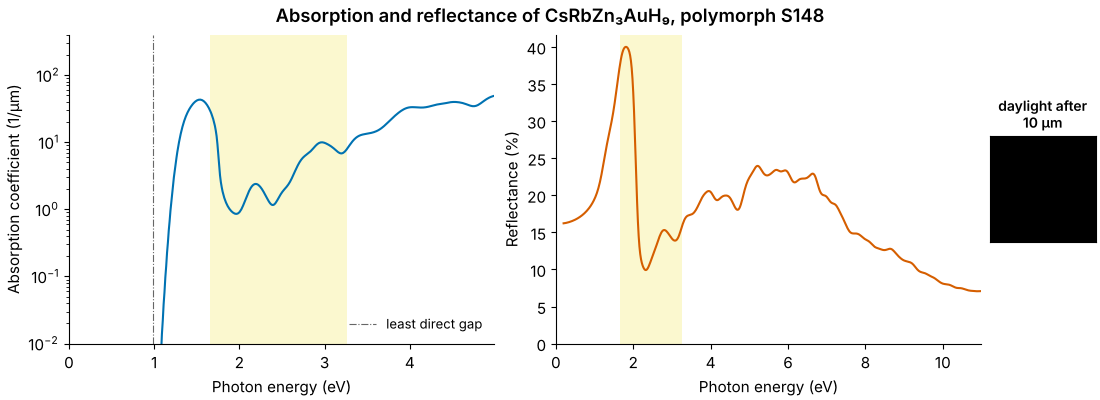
The absorption coefficient of the mean permittivity (left), and the reflectance face on as a mean over polarisations, smoothed by 0.05 eV (middle), moved up by 0.19 eV to HSE06's gap. Yellow marks the visible range. The square is the colour of daylight after 10 µm of the crystal, with no loss to reflection.

Daylight that has passed 10 µm of the crystal has the CIELAB coordinates L* 0, a* 0, b* 0, which is black. With no shift it has L* 0, a* 0, b* 0, which is black. Daylight and the eye are the CIE's standards, D65 and the observer of 1931.

These are the most prominent peaks of the mean ε₂ between bands below 11 eV, after smoothing by 0.1 eV. The shares are those of the transitions within 0.25 eV of each, by the shells on which they start and end.

| Energy (eV) | ε₂ | Largest shares |
| --- | --- | --- |
| 1.44 | 11.51 | Zn p → Zn p 10% |
| 5.24 | 4.82 | many pairs of shells |

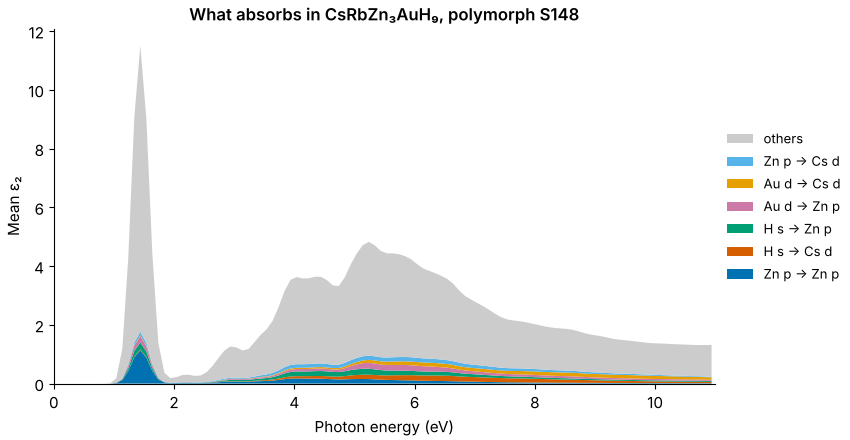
The mean ε₂, moved up by 0.19 eV to HSE06's gap, smoothed by 0.1 eV and split by the shells on which its transitions start and end. The shares are those at the coarser mesh's points, by the states' weights in the atoms' spheres.

#### Energy loss and films

A fast electron loses energy in proportion to −Im(1/ε), which peaks at a plasmon, where ε₁ passes through zero. A peak at which ε₁ stays far from zero comes from transitions between bands, and the main plasmon can lie above the range shown. Local fields, which are left out, move such peaks, and transitions above 30 eV count here only by their static part. The curve is highest near the end of its range, and isn't reliable there, since local fields can damp such a rise strongly and the calculated bands are running out.

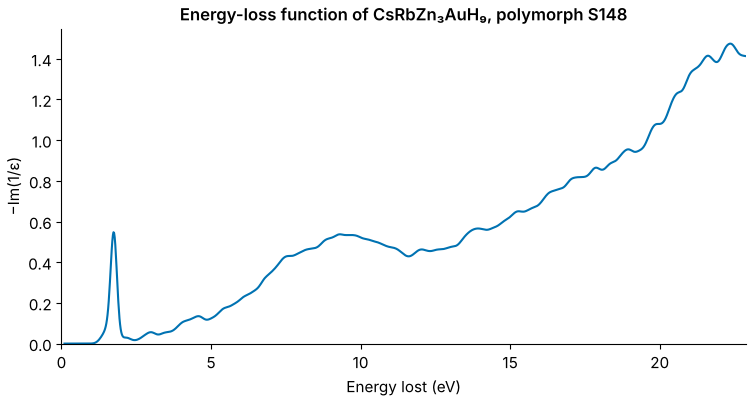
The loss function of the mean permittivity, as fast electrons would see it at small angles, moved up by 0.19 eV to HSE06's gap, smoothed by 0.1 eV.

| Peak (eV) | −Im(1/ε) | ε₁ there | ε₂ there |
| --- | --- | --- | --- |
| 1.74 | 0.55 | -0.24 | 0.35 |

A free-standing film of thickness d passes the share |(1 − r²) e^(iδ) / (1 − r² e^(2iδ))|² of the light, with r = (√ε − 1)/(√ε + 1) and δ = 2π √ε d/λ. The table gives it in %, for the mean permittivity.

| Wavelength (nm) | 50 nm | 200 nm | 1000 nm |
| --- | --- | --- | --- |
| 193 | 2.0 | 0.0 | 0.0 |
| 248 | 6.4 | 0.0 | 0.0 |
| 355 | 34.5 | 4.8 | 0.0 |
| 405 | 41.7 | 13.1 | 0.0 |
| 486 | 56.2 | 48.9 | 8.8 |
| 589 | 72.9 | 60.5 | 14.9 |
| 656 | 91.0 | 80.4 | 35.7 |
| 1064 | 40.3 | 49.7 | 49.5 |
| 1550 | 76.4 | 52.5 | 50.4 |
| 2500 | 90.9 | 51.1 | 99.4 |

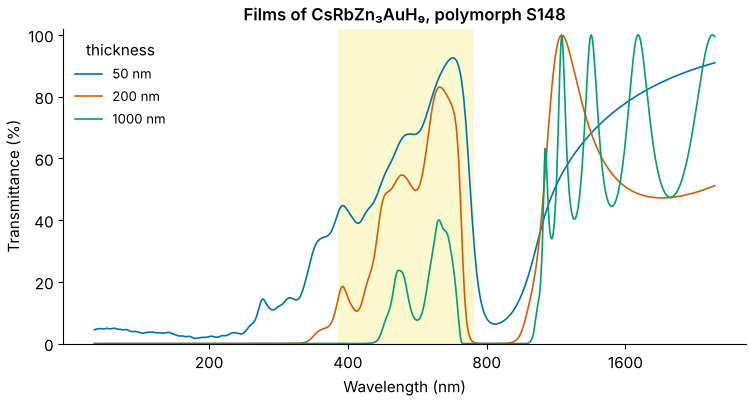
The transmittance of free-standing films of fine grains, with their interference fringes, moved up by 0.19 eV to HSE06's gap. Yellow marks the visible range.

#### Refractive index

Under the gap the principal indices are the roots of the tensor's eigenvalues, and the birefringence is the greatest less the least. The lattice's part, which lowers the index in the infrared, is left out.

| Wavelength (nm) | Least | Middle | Greatest | Mean | Birefringence |
| --- | --- | --- | --- | --- | --- |
| 1550 | 1.953 | 2.113 | 3.461 | 2.509 | 1.508 |
| 2500 | 1.944 | 2.099 | 3.182 | 2.408 | 1.238 |
| 5000 | 1.940 | 2.092 | 3.085 | 2.372 | 1.145 |

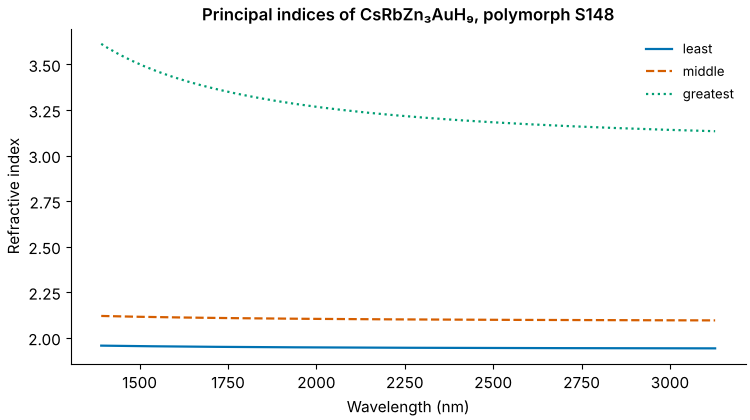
The three principal refractive indices where the crystal doesn't absorb by direct transitions, moved up by 0.19 eV to HSE06's gap. The lattice's part is left out.

Up to 0.74 eV the mean permittivity fits Sellmeier's form n² = 3.6955 + 2.1256 λ²/(λ² − 0.73191), with λ in µm, and misses by 1.5e-04 as a root mean square. From it come the group index, n − λ dn/dλ, and the dispersion of the group velocity, λ³/(2πc²) d²n/dλ². The lattice's part, which turns the dispersion negative in the infrared, is left out.

| Wavelength (nm) | Index | Group index | Dispersion (fs²/mm) |
| --- | --- | --- | --- |
| 2500 | 2.470 | 2.600 | 1990 |

#### As a solar absorber

A film of thickness d with a mirror behind it absorbs the share 1 − exp(−2αd) of each energy in the standard spectrum AM1.5G (ASTM G173, 1000 W/m²), which gives its short-circuit current J. Its dark current is taken as the emission of a perfect absorber with its gap of 0.9741 eV, without spin–orbit coupling, at 300 K: J₀ = 2πq (kT)³ (x² + 2x + 2) exp(−x)/(h³c²) = 1.77e-11 mA/cm², with q the electron's charge and x the gap over kT. So a weak edge lowers the current, and isn't allowed to raise the open-circuit voltage, V = kT ln(J/J₀ + 1)/q. The efficiency is the greatest power on the diode's curve, J × V × the fill factor, over the sunlight's. All the sunlight above the gap would give 49.7 mA/cm² and 31.4%, which is Shockley and Queisser's limit. Defects, reflection and transport are left out.

| Thickness (nm) | J (mA/cm²) | Share of the light above the gap (%) | V (V) | Fill factor | Efficiency (%) |
| --- | --- | --- | --- | --- | --- |
| 50 | 20.35 | 41 | 0.718 | 0.849 | 12.4 |
| 100 | 25.36 | 51 | 0.724 | 0.850 | 15.6 |
| 200 | 30.54 | 61 | 0.728 | 0.850 | 18.9 |
| 500 | 37.18 | 75 | 0.733 | 0.851 | 23.2 |
| 1000 | 40.76 | 82 | 0.736 | 0.851 | 25.5 |
| 2000 | 42.53 | 86 | 0.737 | 0.852 | 26.7 |
| 5000 | 43.50 | 88 | 0.738 | 0.852 | 27.3 |

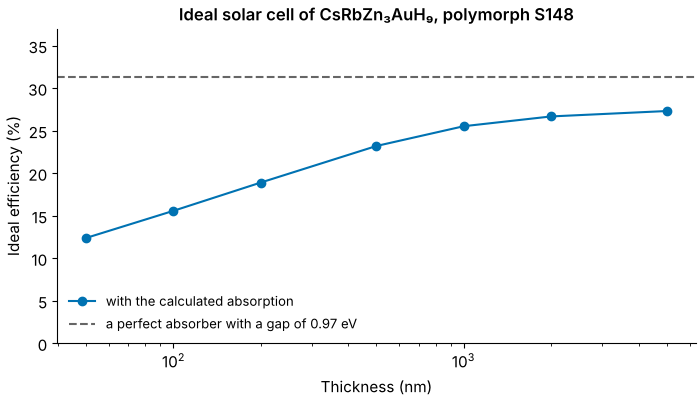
An ideal solar cell's efficiency against the film's thickness, with two passes of the light and a perfect absorber's dark current.

#### Error bars

Each value was found again from the coarser mesh's spectrum, and with the gap raised by its own error bar. Its error bar is the root of the sum of the two changes' squares. That covers the sampling of the Brillouin zone alone. The last column has each value with r²SCAN+rVV10's own gap, and so shows how much it hangs on the functional. Neither covers excitons, local fields or the lattice's motion.

|  | Finer mesh | Coarser mesh | Gap raised by its error bar | ± | With no shift |
| --- | --- | --- | --- | --- | --- |
| Mean electronic permittivity after the shift | 5.821 | 4.914 | 5.621 | 0.929 | 6.196 |
| Least principal permittivity | 3.758 | 3.755 | 3.708 | 0.050 | 3.842 |
| Greatest principal permittivity | 9.336 | 6.636 | 8.857 | 2.743 | 10.255 |
| Mean index at 1550 nm | 2.5093 | 2.2656 | 2.4401 | 0.2533 | – |
| Birefringence at 1550 nm without local fields | 1.5082 | 0.7850 | 1.3483 | 0.7406 | – |
| Energy at which absorption first reaches 1 per µm (eV) | 1.193 | 1.500 | 1.308 | 0.328 | 1.011 |
| Absorption 0.5 eV above the least direct gap (1/µm) | 41.02 | 0.80 | 44.39 | 40.37 | 35.83 |
| Absorption 1 eV above the least direct gap (1/µm) | 0.88 | 12.56 | 0.95 | 11.68 | 0.78 |
| Ideal solar efficiency of a 500 nm film (%) | 23.21 | 16.41 | 24.18 | 6.86 | 19.69 |
| Ideal solar efficiency of a 2 µm film (%) | 26.68 | 19.20 | 27.27 | 7.50 | 23.05 |
| Solar limit of a perfect absorber with the same gap (%) | 31.35 | 31.35 | 32.68 | 1.33 | 25.69 |
| Reflectance at 589 nm (%) | 15.48 | 39.45 | 37.23 | 32.36 | 9.80 |

The error bar of HSE06's gaps is the 0.1182 eV between its two meshes, and covers the mesh alone.

#### Limits

The shift rests on HSE06. Another hybrid can give another gap, which the error bars don't cover.

Local fields differ between the axes, so they can change the birefringence by far more than its error bar here. A self-consistent response to a field includes them, and this spectrum doesn't.

Gaussians at a few k-points give the absorption just above the edge as separate bumps, and what they spill under the least direct gap is cut from ε₂ but kept in ε₁. So the onset and any thin film's efficiency are rough.



## Carrier masses of CsRbZn3AuH9 (S148)

The bands are VASP's, in r²SCAN, with a Hubbard U where the polymorph has one.

The values are those of state S148, which stands for the polymorph.

### The bands

The cell, in Å, is the one relaxed in r²SCAN+rVV10, with 30 atoms. Tensors below are in its Cartesian frame, directions in square brackets are the nearest short multiples of its vectors, within 8°, and k-points are fractions of its reciprocal vectors.

```
    7.1446    -0.0274    -0.0061
    0.4351     7.8246    -0.0536
    2.5525     0.3931     8.8146
```

The density was found in r²SCAN without spin–orbit coupling, in VASP, with plane waves to 500 eV on a 4×4×3 mesh. rVV10, which serves the forces, is left out.

VASP printed these iterations, with the energy, its change and the residuals:

```
       N       E                     dE             d eps       ncg     rms          rms(c)
DAV:   1    -0.305498835788E+03   -0.30550E+03   -0.50469E+00  9276   0.596E+01    0.104E+01
DAV:   2    -0.305241533474E+03    0.25730E+00   -0.12287E+00  9006   0.386E+01    0.597E+00
DAV:   3    -0.305263291373E+03   -0.21758E-01   -0.51671E-01 10140   0.734E+00    0.313E+00
DAV:   4    -0.305261571871E+03    0.17195E-02   -0.12089E-01  9861   0.107E+01    0.107E+00
DAV:   5    -0.305257527279E+03    0.40446E-02   -0.37888E-02 10401   0.604E+00    0.313E-01
DAV:   6    -0.305259242794E+03   -0.17155E-02   -0.18830E-02 11526   0.111E+00    0.863E-01
DAV:   7    -0.305259607032E+03   -0.36424E-03   -0.29130E-03 10905   0.488E-01    0.134E+00
DAV:   8    -0.305259748022E+03   -0.14099E-03   -0.15447E-03  8556   0.137E+00    0.111E+00
DAV:   9    -0.305259774599E+03   -0.26577E-04   -0.11032E-03 10995   0.456E-01    0.677E-01
DAV:  10    -0.305259790715E+03   -0.16117E-04   -0.16265E-04  7215   0.129E-01    0.575E-01
DAV:  11    -0.305259763202E+03    0.27513E-04   -0.37280E-05  4218   0.156E-01    0.383E-01
DAV:  12    -0.305259716915E+03    0.46287E-04   -0.79142E-05  5496   0.378E-01    0.461E-02
DAV:  13    -0.305259712664E+03    0.42508E-05   -0.22479E-05  3876   0.913E-02
   1 F= -.30525971E+03 E0= -.30525971E+03  d E =-.351910E-13
```

Transport needs the bands' slopes within a few kT of each edge, which a uniform mesh smooths over where a valley is narrow. So the levels were found on a 6×6×6 mesh, and its spacing was then halved, up to three times, wherever a band bends sharply near an edge. That gave 576 distinct k-points, 112 of them on the uniform mesh. 1 valence and 3 conduction bands come within 1.2 eV of the edges, and BoltzTraP2 fitted each by a Fourier series that reaches 195 Å in real space. The density, the levels and the fit took 3478 s on 60 CPUs (AMD EPYC).

These are the levels in eV that VASP returned at the 160 k-points that come nearest to either edge, with the nearest first. V1 is the highest valence level and C1 the lowest conduction level.

| k | V1 | C1 | C2 | C3 |
| --- | --- | --- | --- | --- |
| (0.5, 0.5, 0.5) | 2.0642 | 2.8671 | 3.3817 | 3.8141 |
| (0, 0.5, 0.5) | 2.0800 | 2.8946 | 3.6426 | 3.8330 |
| (0.458, 0.5, 0.5) | 2.0639 | 2.8677 | 3.3884 | 3.8142 |
| (0.5, 0.5, 0.458) | 2.0618 | 2.8678 | 3.3780 | 3.8165 |
| (0.042, 0.5, 0.5) | 2.0793 | 2.8943 | 3.6381 | 3.8375 |
| (0.458, 0.5, 0.458) | 2.0620 | 2.8683 | 3.3886 | 3.8174 |
| (0.458, 0.5, −0.458) | 2.0611 | 2.8686 | 3.3810 | 3.8160 |
| (0.417, 0.5, 0.5) | 2.0633 | 2.8696 | 3.4078 | 3.8148 |
| (0, 0.5, 0.458) | 2.0777 | 2.8959 | 3.6418 | 3.8382 |
| (0.083, 0.5, 0.5) | 2.0774 | 2.8934 | 3.6262 | 3.8480 |
| (0.042, 0.5, 0.458) | 2.0773 | 2.8961 | 3.6378 | 3.8508 |
| (0.5, 0.5, 0.417) | 2.0548 | 2.8701 | 3.3672 | 3.8229 |
| (0.417, 0.5, 0.458) | 2.0617 | 2.8701 | 3.4119 | 3.8185 |
| (0.417, 0.5, −0.458) | 2.0601 | 2.8705 | 3.3965 | 3.8168 |
| (0.458, 0.5, 0.417) | 2.0554 | 2.8705 | 3.3814 | 3.8248 |
| (0.042, 0.5, −0.458) | 2.0768 | 2.8952 | 3.6372 | 3.8337 |
| (0.458, 0.5, −0.417) | 2.0537 | 2.8710 | 3.3668 | 3.8221 |
| (0.083, 0.5, 0.458) | 2.0756 | 2.8954 | 3.6288 | 3.8656 |
| (0.417, 0.5, 0.417) | 2.0556 | 2.8722 | 3.4087 | 3.8269 |
| (0.375, 0.5, 0.5) | 2.0627 | 2.8725 | 3.4370 | 3.8173 |
| (0.083, 0.5, −0.458) | 2.0746 | 2.8939 | 3.6234 | 3.8382 |
| (0.125, 0.5, 0.5) | 2.0745 | 2.8919 | 3.6098 | 3.8579 |
| (0.417, 0.5, −0.417) | 2.0524 | 2.8729 | 3.3789 | 3.8234 |
| (0.375, 0.5, 0.458) | 2.0615 | 2.8730 | 3.4455 | 3.8207 |
| (0.375, 0.5, −0.458) | 2.0592 | 2.8733 | 3.4218 | 3.8201 |
| (0.5, 0.5, 0.375) | 2.0439 | 2.8743 | 3.3501 | 3.8311 |
| (0.125, 0.5, 0.458) | 2.0729 | 2.8940 | 3.6171 | 3.8753 |
| (0.458, 0.5, 0.375) | 2.0448 | 2.8747 | 3.3674 | 3.8341 |
| (0.375, 0.5, 0.417) | 2.0556 | 2.8751 | 3.4467 | 3.8296 |
| (0.458, 0.5, −0.375) | 2.0425 | 2.8752 | 3.3468 | 3.8302 |
| (0.375, 0.5, −0.417) | 2.0514 | 2.8756 | 3.4012 | 3.8278 |
| (0.125, 0.5, −0.458) | 2.0715 | 2.8921 | 3.6027 | 3.8467 |
| (0.333, 0.5, 0.5) | 2.0626 | 2.8760 | 3.4720 | 3.8230 |
| (0.167, 0.5, 0.5) | 2.0711 | 2.8898 | 3.5906 | 3.8613 |
| (0, 0.5, 0.417) | 2.0711 | 2.9000 | 3.6401 | 3.8522 |
| (0.417, 0.5, 0.375) | 2.0454 | 2.8763 | 3.3982 | 3.8379 |
| (0.042, 0.5, 0.417) | 2.0709 | 2.9005 | 3.6380 | 3.8713 |
| (0.333, 0.5, 0.458) | 2.0615 | 2.8766 | 3.4849 | 3.8257 |
| (0.333, 0.5, −0.458) | 2.0590 | 2.8767 | 3.4533 | 3.8266 |
| (0.417, 0.5, −0.375) | 2.0410 | 2.8770 | 3.3565 | 3.8325 |
| (0.042, 0.5, −0.417) | 2.0699 | 2.8988 | 3.6351 | 3.8392 |
| (0.167, 0.5, 0.458) | 2.0698 | 2.8917 | 3.6031 | 3.8749 |
| (0.083, 0.5, 0.417) | 2.0694 | 2.8999 | 3.6326 | 3.8888 |
| (0.333, 0.5, 0.417) | 2.0559 | 2.8789 | 3.4910 | 3.8343 |
| (0.333, 0.5, −0.417) | 2.0511 | 2.8789 | 3.4306 | 3.8351 |
| (0.375, 0.5, 0.375) | 2.0457 | 2.8792 | 3.4404 | 3.8419 |
| (0.167, 0.5, −0.458) | 2.0679 | 2.8898 | 3.5780 | 3.8529 |
| (0.208, 0.5, 0.5) | 2.0679 | 2.8869 | 3.5679 | 3.8561 |
| (0.375, 0.5, −0.375) | 2.0398 | 2.8796 | 3.3770 | 3.8380 |
| (0.292, 0.5, 0.5) | 2.0634 | 2.8798 | 3.5078 | 3.8326 |
| (0.083, 0.5, −0.417) | 2.0675 | 2.8969 | 3.6199 | 3.8366 |
| (0.292, 0.5, −0.458) | 2.0598 | 2.8803 | 3.4871 | 3.8359 |
| (0.125, 0.5, 0.417) | 2.0669 | 2.8983 | 3.6256 | 3.8970 |
| (0.208, 0.5, 0.458) | 2.0667 | 2.8885 | 3.5844 | 3.8644 |
| (0.292, 0.5, 0.458) | 2.0624 | 2.8807 | 3.5244 | 3.8350 |
| (0.5, 0.5, 0.333) | 2.0298 | 2.8809 | 3.3279 | 3.8381 |
| (0.458, 0.5, 0.333) | 2.0311 | 2.8812 | 3.3474 | 3.8422 |
| (0.458, 0.5, −0.333) | 2.0283 | 2.8816 | 3.3228 | 3.8373 |
| (0.25, 0.5, 0.5) | 2.0652 | 2.8836 | 3.5405 | 3.8449 |
| (0.292, 0.5, −0.417) | 2.0518 | 2.8823 | 3.4639 | 3.8436 |
| (0.333, 0.5, −0.375) | 2.0395 | 2.8827 | 3.4058 | 3.8456 |
| (0.208, 0.5, −0.458) | 2.0645 | 2.8870 | 3.5504 | 3.8525 |
| (0.417, 0.5, 0.333) | 2.0319 | 2.8829 | 3.3811 | 3.8481 |
| (0.125, 0.5, −0.417) | 2.0642 | 2.8946 | 3.5956 | 3.8421 |
| (0.292, 0.5, 0.417) | 2.0568 | 2.8832 | 3.5354 | 3.8432 |
| (0.333, 0.5, 0.375) | 2.0462 | 2.8832 | 3.4898 | 3.8470 |
| (0.25, 0.5, 0.458) | 2.0641 | 2.8848 | 3.5585 | 3.8490 |
| (0.417, 0.5, −0.333) | 2.0266 | 2.8833 | 3.3313 | 3.8407 |
| (0.167, 0.5, 0.417) | 2.0640 | 2.8956 | 3.6158 | 3.8921 |
| (0.25, 0.5, −0.458) | 2.0616 | 2.8838 | 3.5200 | 3.8458 |
| (0.375, 0.5, −0.333) | 2.0254 | 2.8856 | 3.3514 | 3.8472 |
| (0.25, 0.5, −0.417) | 2.0538 | 2.8857 | 3.4985 | 3.8506 |
| (0.375, 0.5, 0.333) | 2.0325 | 2.8859 | 3.4269 | 3.8544 |
| (0.292, 0.5, −0.375) | 2.0403 | 2.8860 | 3.4401 | 3.8529 |
| (0.208, 0.5, 0.417) | 2.0610 | 2.8920 | 3.5996 | 3.8765 |
| (0, 0.5, 0.375) | 2.0606 | 2.9071 | 3.6399 | 3.8715 |
| (0.042, 0.5, 0.375) | 2.0606 | 2.9078 | 3.6406 | 3.8954 |
| (0.167, 0.5, −0.417) | 2.0604 | 2.8919 | 3.5657 | 3.8495 |
| (0.25, 0.5, 0.417) | 2.0586 | 2.8878 | 3.5730 | 3.8579 |
| (0.292, 0.5, 0.375) | 2.0473 | 2.8878 | 3.5400 | 3.8554 |
| (0.042, 0.5, −0.375) | 2.0593 | 2.9054 | 3.6334 | 3.8511 |
| (0.083, 0.5, 0.375) | 2.0593 | 2.9072 | 3.6392 | 3.9140 |
| (0.333, 0.5, −0.333) | 2.0251 | 2.8885 | 3.3810 | 3.8549 |
| (0.208, 0.5, −0.417) | 2.0568 | 2.8889 | 3.5329 | 3.8530 |
| (0.25, 0.5, −0.375) | 2.0423 | 2.8895 | 3.4776 | 3.8570 |
| (0.5, 0.5, 0.292) | 2.0138 | 2.8899 | 3.3026 | 3.8415 |
| (0.333, 0.5, 0.333) | 2.0332 | 2.8900 | 3.4811 | 3.8609 |
| (0.458, 0.5, −0.292) | 2.0122 | 2.8903 | 3.2969 | 3.8412 |
| (0.125, 0.5, 0.375) | 2.0570 | 2.9052 | 3.6362 | 3.9197 |
| (0.458, 0.5, 0.292) | 2.0152 | 2.8904 | 3.3233 | 3.8466 |
| (0.083, 0.5, −0.375) | 2.0567 | 2.9028 | 3.6166 | 3.8414 |
| (0.417, 0.5, −0.292) | 2.0105 | 2.8917 | 3.3054 | 3.8456 |
| (0.292, 0.5, −0.333) | 2.0260 | 2.8919 | 3.4175 | 3.8609 |
| (0.417, 0.5, 0.292) | 2.0163 | 2.8922 | 3.3588 | 3.8547 |
| (0.25, 0.5, 0.375) | 2.0490 | 2.8928 | 3.5831 | 3.8698 |
| (0.208, 0.5, −0.375) | 2.0455 | 2.8930 | 3.5164 | 3.8557 |
| (0.167, 0.5, 0.375) | 2.0542 | 2.9019 | 3.6291 | 3.9100 |
| (0.375, 0.5, −0.292) | 2.0094 | 2.8938 | 3.3266 | 3.8531 |
| (0.125, 0.5, −0.375) | 2.0532 | 2.8998 | 3.5892 | 3.8427 |
| (0.292, 0.5, 0.333) | 2.0344 | 2.8950 | 3.5374 | 3.8693 |
| (0.375, 0.5, 0.292) | 2.0171 | 2.8953 | 3.4073 | 3.8637 |
| (0.25, 0.5, −0.333) | 2.0282 | 2.8955 | 3.4587 | 3.8624 |
| (0.208, 0.5, 0.375) | 2.0514 | 2.8977 | 3.6129 | 3.8902 |
| (0.167, 0.5, −0.375) | 2.0493 | 2.8964 | 3.5545 | 3.8496 |
| (0.333, 0.5, −0.292) | 2.0091 | 2.8966 | 3.3581 | 3.8608 |
| (0.333, 0.5, 0.292) | 2.0180 | 2.8997 | 3.4654 | 3.8725 |
| (0, 0.5, 0.333) | 2.0473 | 2.9174 | 3.6431 | 3.8921 |
| (0.25, 0.5, 0.333) | 2.0362 | 2.9005 | 3.5876 | 3.8827 |
| (0.5, 0.5, 0.25) | 1.9970 | 2.9011 | 3.2764 | 3.8406 |
| (0.083, 0.5, 0.333) | 2.0462 | 2.9173 | 3.6495 | 3.9375 |
| (0.417, 0.5, −0.25) | 1.9938 | 2.9021 | 3.2812 | 3.8462 |
| (0.167, 0.5, −0.333) | 2.0353 | 2.9038 | 3.5454 | 3.8513 |
| (0.417, 0.5, 0.25) | 1.9996 | 2.9041 | 3.3333 | 3.8559 |
| (0.083, 0.5, −0.333) | 2.0431 | 2.9120 | 3.6152 | 3.8495 |
| (0.292, 0.5, 0.292) | 2.0194 | 2.9050 | 3.5275 | 3.8817 |
| (0.167, 0.5, 0.333) | 2.0414 | 2.9109 | 3.6427 | 3.9255 |
| (0.333, 0.5, −0.25) | 1.9926 | 2.9067 | 3.3387 | 3.8624 |
| (0.333, 0.5, 0.25) | 2.0017 | 2.9120 | 3.4441 | 3.8790 |
| (0, 0.458, −0.458) | 2.0331 | 2.9430 | 3.6424 | 3.8470 |
| (0.042, 0.458, −0.458) | 2.0324 | 2.9436 | 3.6413 | 3.8369 |
| (0, 0.458, −0.417) | 2.0322 | 2.9403 | 3.6378 | 3.8659 |
| (0.042, −0.458, 0.458) | 2.0322 | 2.9420 | 3.6352 | 3.8645 |
| (0.25, 0.5, −0.25) | 1.9961 | 2.9154 | 3.4316 | 3.8653 |
| (0.042, −0.458, 0.417) | 2.0315 | 2.9399 | 3.6329 | 3.8888 |
| (0.042, 0.458, −0.417) | 2.0314 | 2.9404 | 3.6359 | 3.8480 |
| (0.083, 0.458, −0.458) | 2.0304 | 2.9437 | 3.6309 | 3.8360 |
| (0.083, −0.458, 0.458) | 2.0301 | 2.9407 | 3.6227 | 3.8829 |
| (0, 0.458, 0.5) | 2.0297 | 2.9486 | 3.6463 | 3.8368 |
| (0.042, 0.458, 0.5) | 2.0293 | 2.9496 | 3.6454 | 3.8356 |
| (0.083, −0.458, 0.417) | 2.0293 | 2.9390 | 3.6241 | 3.9090 |
| (0.083, 0.458, −0.417) | 2.0291 | 2.9401 | 3.6243 | 3.8397 |
| (0.042, −0.458, 0.5) | 2.0288 | 2.9471 | 3.6380 | 3.8471 |
| (0.083, 0.458, 0.5) | 2.0276 | 2.9499 | 3.6365 | 3.8414 |
| (0.125, 0.458, −0.458) | 2.0273 | 2.9433 | 3.6136 | 3.8403 |
| (0.125, −0.458, 0.458) | 2.0269 | 2.9389 | 3.6066 | 3.8956 |
| (0.083, −0.458, 0.5) | 2.0266 | 2.9452 | 3.6223 | 3.8623 |
| (0.125, −0.458, 0.417) | 2.0261 | 2.9376 | 3.6121 | 3.9198 |
| (0.125, 0.458, −0.417) | 2.0256 | 2.9396 | 3.6037 | 3.8401 |
| (0.5, 0.458, −0.458) | 2.0114 | 2.9221 | 3.3765 | 3.8282 |
| (0.458, −0.458, 0.417) | 2.0078 | 2.9222 | 3.3717 | 3.8394 |
| (0.458, −0.458, 0.458) | 2.0115 | 2.9222 | 3.3771 | 3.8321 |
| (0.5, 0.458, −0.417) | 2.0074 | 2.9223 | 3.3674 | 3.8337 |
| (0.125, 0.458, 0.5) | 2.0250 | 2.9493 | 3.6232 | 3.8480 |
| (0.417, −0.458, 0.417) | 2.0083 | 2.9228 | 3.3893 | 3.8451 |
| (0.458, 0.458, −0.458) | 2.0112 | 2.9229 | 3.3892 | 3.8241 |
| (0.417, −0.458, 0.458) | 2.0115 | 2.9231 | 3.3914 | 3.8362 |
| (0.458, 0.458, −0.417) | 2.0070 | 2.9232 | 3.3762 | 3.8284 |
| (0.5, 0.458, 0.5) | 2.0112 | 2.9235 | 3.3783 | 3.8261 |
| (0.167, 0.458, −0.458) | 2.0236 | 2.9422 | 3.5924 | 3.8436 |
| (0.458, −0.458, 0.5) | 2.0109 | 2.9238 | 3.3755 | 3.8286 |
| (0.125, −0.458, 0.5) | 2.0235 | 2.9429 | 3.6017 | 3.8758 |
| (0.25, 0.5, 0.25) | 2.0053 | 2.9240 | 3.5765 | 3.9015 |
| (0.167, −0.458, 0.458) | 2.0233 | 2.9368 | 3.5866 | 3.8978 |
| (0.375, −0.458, 0.417) | 2.0089 | 2.9242 | 3.4191 | 3.8516 |
| (0.458, 0.458, 0.5) | 2.0113 | 2.9243 | 3.3950 | 3.8231 |
| (0.375, −0.458, 0.458) | 2.0117 | 2.9246 | 3.4178 | 3.8417 |
| (0.458, −0.458, 0.375) | 2.0002 | 2.9246 | 3.3594 | 3.8476 |
| (0.417, 0.458, −0.458) | 2.0110 | 2.9248 | 3.4130 | 3.8204 |
| (0.5, 0.458, −0.375) | 1.9995 | 2.9248 | 3.3518 | 3.8398 |
| (0.417, 0.458, −0.417) | 2.0067 | 2.9249 | 3.3957 | 3.8252 |

BoltzTraP2 returned 2.0782 eV for the valence band's top and 2.8692 eV for the conduction band's bottom. Their difference is a gap of 0.791 eV, against 0.785 eV in the run that relaxed the cell, which had rVV10 and other settings. A semilocal gap is too narrow, and a hybrid functional widens it by mixing in exact exchange. In separate runs in our DFT code, the dielectric-dependent hybrid of r²SCAN made this state's gap 0.612 eV wider than r²SCAN did, so for transport the two sides were moved that much further apart. That matters only for carriers that heat excites across it, and leaves the masses as they are.

A series can swing between its points, so 28 further k-points beside the edges were calculated and kept out of the fit:

| k | V1 calculated | V1 fitted | C1 calculated | C1 fitted |
| --- | --- | --- | --- | --- |
| (0.005, 0.488, 0.326) | 2.0352 | 2.0357 | 2.9308 | 2.9300 |
| (−0.026, 0.491, 0.352) | 2.0469 | 2.0469 | 2.9181 | 2.9180 |
| (−0.016, −0.468, 0.286) | 2.0191 | 2.0180 | 2.9432 | 2.9440 |
| (−0.068, −0.441, 0.371) | 1.9862 | 1.9866 | 2.9826 | 2.9813 |
| (0.005, 0.488, 0.493) | 2.0753 | 2.0753 | 2.8997 | 2.8997 |
| (−0.026, 0.491, −0.481) | 2.0776 | 2.0775 | 2.8965 | 2.8965 |
| (−0.016, −0.468, 0.453) | 2.0519 | 2.0518 | 2.9226 | 2.9227 |
| (−0.068, −0.441, −0.462) | 1.9769 | 1.9769 | 3.0079 | 3.0076 |
| (0.171, 0.488, 0.493) | 2.0665 | 2.0665 | 2.8957 | 2.8957 |
| (0.14, 0.491, −0.481) | 2.0708 | 2.0708 | 2.8936 | 2.8936 |
| (0.15, −0.468, 0.453) | 2.0441 | 2.0440 | 2.9178 | 2.9180 |
| (0.099, −0.441, −0.462) | 1.9731 | 1.9731 | 2.9988 | 2.9985 |
| (0.338, 0.488, 0.493) | 2.0583 | 2.0583 | 2.8810 | 2.8811 |
| (0.307, 0.491, −0.481) | 2.0601 | 2.0601 | 2.8812 | 2.8813 |
| (0.317, −0.468, 0.453) | 2.0328 | 2.0327 | 2.9067 | 2.9067 |
| (0.265, −0.441, −0.462) | 1.9606 | 1.9607 | 2.9853 | 2.9855 |
| (0.338, 0.488, −0.341) | 2.0271 | 2.0271 | 2.8897 | 2.8900 |
| (0.307, 0.491, −0.315) | 2.0194 | 2.0192 | 2.8946 | 2.8949 |
| (0.317, −0.468, −0.38) | 2.0046 | 2.0046 | 2.9193 | 2.9189 |
| (0.265, −0.441, −0.295) | 1.9077 | 1.9090 | 3.0103 | 3.0126 |
| (−0.495, 0.488, 0.326) | 2.0207 | 2.0206 | 2.8879 | 2.8875 |
| (0.474, 0.491, 0.352) | 2.0335 | 2.0335 | 2.8811 | 2.8810 |
| (0.484, −0.468, 0.286) | 1.9904 | 1.9908 | 2.9204 | 2.9231 |
| (0.432, −0.441, 0.371) | 1.9574 | 1.9575 | 2.9717 | 2.9721 |
| (−0.495, 0.488, 0.493) | 2.0594 | 2.0594 | 2.8721 | 2.8720 |
| (0.474, 0.491, −0.481) | 2.0613 | 2.0612 | 2.8700 | 2.8700 |
| (0.484, −0.468, 0.453) | 2.0317 | 2.0316 | 2.8999 | 2.8998 |
| (0.432, −0.441, −0.462) | 1.9593 | 1.9594 | 2.9770 | 2.9777 |

Over all the bands, weighted by how near each level is to its edge, the root mean square miss is 0.5 meV. The series doesn't overshoot the calculated edges.

### Valleys and band edges

A valley is a minimum of a band's distance from the gap. Minima with a barrier of under 15 meV between them count as one valley, which is placed at a point of symmetry if it holds one, and its depth is that of its lowest point. These lie within 0.3 eV of their edge. Copies are those that symmetry makes, less any that are joined in that way, and more copies or bands hold more carriers at the same energy.

| Carriers | k | Depth (eV) | Copies | Bands |
| --- | --- | --- | --- | --- |
| holes | (0, 0.5, 0.5) | 0.000 | 1 | 1 |
| electrons | (0.5, 0.5, 0.5) | 0.000 | 1 | 1 |

The highest valence band is 1.53 eV wide among the calculated points, and the lowest conduction band 0.91 eV.

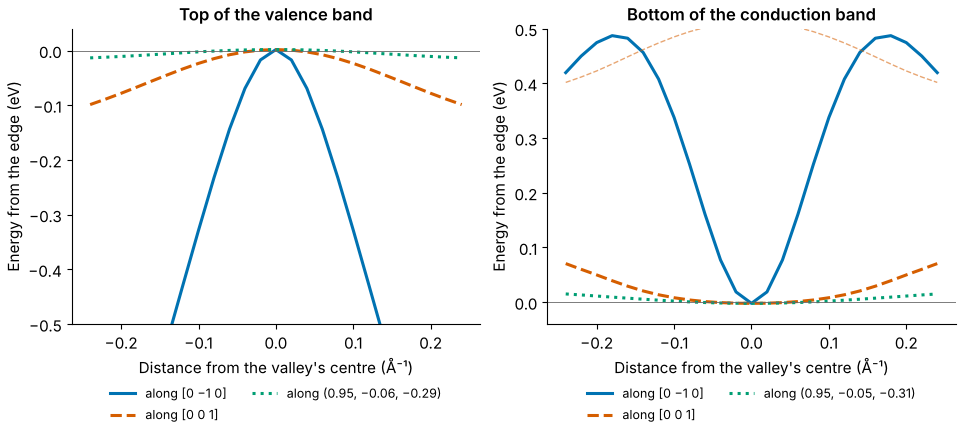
The interpolated bands of CsRbZn3AuH9 (S148) near each edge, in r²SCAN, along the three principal axes of that side's conductivity. Thick lines are the band at the edge, and thin ones any of the next three that come into view. The two panels have their own scales.

The band at the holes' edge, in eV from that edge, through k = (0, 0.5, 0.5):

| Distance (Å⁻¹) | Along [0 −1 0] | Along [0 0 1] | Along (0.95, −0.06, −0.29) |
| --- | --- | --- | --- |
| −0.24 | −1.0079 | −0.0988 | −0.0134 |
| −0.22 | −0.9158 | −0.0888 | −0.0122 |
| −0.20 | −0.8216 | −0.0782 | −0.0108 |
| −0.18 | −0.7255 | −0.0670 | −0.0093 |
| −0.16 | −0.6276 | −0.0556 | −0.0076 |
| −0.14 | −0.5282 | −0.0444 | −0.0059 |
| −0.12 | −0.4280 | −0.0335 | −0.0041 |
| −0.10 | −0.3286 | −0.0235 | −0.0024 |
| −0.08 | −0.2325 | −0.0148 | −0.0010 |
| −0.06 | −0.1439 | −0.0077 | 0.0002 |
| −0.04 | −0.0692 | −0.0025 | 0.0011 |
| −0.02 | −0.0172 | 0.0007 | 0.0016 |
| 0.00 | 0.0018 | 0.0018 | 0.0018 |
| 0.02 | −0.0172 | 0.0007 | 0.0016 |
| 0.04 | −0.0692 | −0.0025 | 0.0011 |
| 0.06 | −0.1439 | −0.0077 | 0.0002 |
| 0.08 | −0.2325 | −0.0148 | −0.0010 |
| 0.10 | −0.3286 | −0.0235 | −0.0024 |
| 0.12 | −0.4280 | −0.0335 | −0.0041 |
| 0.14 | −0.5282 | −0.0444 | −0.0059 |
| 0.16 | −0.6276 | −0.0556 | −0.0076 |
| 0.18 | −0.7255 | −0.0670 | −0.0093 |
| 0.20 | −0.8216 | −0.0782 | −0.0108 |
| 0.22 | −0.9158 | −0.0888 | −0.0122 |
| 0.24 | −1.0079 | −0.0988 | −0.0134 |

Its rise is its mean move away from the gap at ±0.04 Å⁻¹, and a parabola has m/mₑ = 3.81 eV Å² × k² over that rise. These masses are the fitted series' at this one point, and the next section's average over all the warm carriers.

| Along | Rise (meV) | Mass (mₑ) |
| --- | --- | --- |
| [0 −1 0] | 71.00 | 0.086 |
| [0 0 1] | 4.30 | 1.4 |
| (0.95, −0.06, −0.29) | 0.70 | 8.7 |

The band at the electrons' edge, in eV from that edge, through k = (0.5, 0.5, 0.5):

| Distance (Å⁻¹) | Along [0 −1 0] | Along [0 0 1] | Along (0.95, −0.05, −0.31) |
| --- | --- | --- | --- |
| −0.24 | 0.4196 | 0.0706 | 0.0151 |
| −0.22 | 0.4499 | 0.0601 | 0.0133 |
| −0.20 | 0.4745 | 0.0499 | 0.0113 |
| −0.18 | 0.4872 | 0.0393 | 0.0093 |
| −0.16 | 0.4825 | 0.0293 | 0.0074 |
| −0.14 | 0.4566 | 0.0206 | 0.0055 |
| −0.12 | 0.4078 | 0.0136 | 0.0037 |
| −0.10 | 0.3377 | 0.0082 | 0.0021 |
| −0.08 | 0.2522 | 0.0041 | 0.0006 |
| −0.06 | 0.1606 | 0.0012 | −0.0006 |
| −0.04 | 0.0772 | −0.0007 | −0.0014 |
| −0.02 | 0.0188 | −0.0018 | −0.0019 |
| 0.00 | −0.0021 | −0.0021 | −0.0021 |
| 0.02 | 0.0188 | −0.0018 | −0.0019 |
| 0.04 | 0.0772 | −0.0007 | −0.0014 |
| 0.06 | 0.1606 | 0.0012 | −0.0006 |
| 0.08 | 0.2522 | 0.0041 | 0.0006 |
| 0.10 | 0.3377 | 0.0082 | 0.0021 |
| 0.12 | 0.4078 | 0.0136 | 0.0037 |
| 0.14 | 0.4566 | 0.0206 | 0.0055 |
| 0.16 | 0.4825 | 0.0293 | 0.0074 |
| 0.18 | 0.4872 | 0.0393 | 0.0093 |
| 0.20 | 0.4745 | 0.0499 | 0.0113 |
| 0.22 | 0.4499 | 0.0601 | 0.0133 |
| 0.24 | 0.4196 | 0.0706 | 0.0151 |

Its rises and masses are found in the same way.

| Along | Rise (meV) | Mass (mₑ) |
| --- | --- | --- |
| [0 −1 0] | 79.30 | 0.077 |
| [0 0 1] | 1.40 | 4.4 |
| (0.95, −0.05, −0.31) | 0.70 | 8.7 |

### Effective masses

The mass that counts for conduction averages over every valley and band that the carriers occupy. With one time τ between collisions, σ = ne²τ/m, so the calculated σ/τ and n give the tensor 1/m without any knowledge of τ.

For holes at 300 K, BoltzTraP2 returned these densities and conductivities, with σ/τ in 10¹⁶ S/(m s):

| Fermi level into the band (eV) | Holes per cm³ | xx | xy | xz | yy | yz | zz |
| --- | --- | --- | --- | --- | --- | --- | --- |
| −0.210 | 1.24×10¹⁶ | 0.0039 | 0.0267 | 0.0057 | 0.3909 | 0.0131 | 0.0169 |
| −0.190 | 2.70×10¹⁶ | 0.0085 | 0.0579 | 0.0124 | 0.8474 | 0.0283 | 0.0367 |
| −0.170 | 5.84×10¹⁶ | 0.0184 | 0.1254 | 0.0270 | 1.8364 | 0.0614 | 0.0795 |
| −0.150 | 1.27×10¹⁷ | 0.0398 | 0.2717 | 0.0584 | 3.9784 | 0.1330 | 0.1723 |
| −0.130 | 2.74×10¹⁷ | 0.0862 | 0.5882 | 0.1264 | 8.6123 | 0.2877 | 0.3729 |
| −0.110 | 5.92×10¹⁷ | 0.1861 | 1.2711 | 0.2731 | 18.6144 | 0.6214 | 0.8057 |
| −0.090 | 1.28×10¹⁸ | 0.4003 | 2.7375 | 0.5875 | 40.0987 | 1.3365 | 1.7342 |
| −0.070 | 2.73×10¹⁸ | 0.8536 | 5.8526 | 1.2537 | 85.7740 | 2.8493 | 3.7027 |
| −0.050 | 5.77×10¹⁸ | 1.7881 | 12.3260 | 2.6300 | 180.8460 | 5.9653 | 7.7765 |
| −0.030 | 1.19×10¹⁹ | 3.6199 | 25.2157 | 5.3368 | 370.7660 | 12.0591 | 15.8167 |
| −0.010 | 2.34×10¹⁹ | 6.9094 | 49.0190 | 10.2147 | 723.6190 | 22.9244 | 30.3932 |
| +0.010 | 4.28×10¹⁹ | 12.0956 | 88.2524 | 17.8875 | 1311.2200 | 39.7132 | 53.5363 |
| +0.030 | 7.21×10¹⁹ | 19.0784 | 144.4940 | 27.9858 | 2167.0300 | 61.1990 | 84.3814 |

Between those rows, the 1.0×10¹⁷ holes per cm³ of a net doping of 10¹⁷ have this σ/τ, in the same unit:

```
    0.0315     0.2146     0.0461
    0.2146     3.1426     0.1050
    0.0461     0.1050     0.1361
```

Dividing by ne²/mₑ = 0.2818, also in that unit, gives 1/m in 1/mₑ:

```
    0.112     0.762     0.164
    0.762    11.152     0.373
    0.164     0.373     0.483
```

Its principal masses are 0.089 along [0 1 0], 2.0 along [0 0 1] and over 30 along (0.96, −0.06, −0.29). The conductivity mass of grains side by side is their harmonic mean, 0.255 mₑ. The Fermi level lies 0.156 eV from the edge, inside the gap, where one parabolic band of free electrons would hold 5.98×10¹⁶ per cm³. The density-of-states mass is therefore (1.00×10¹⁷/5.98×10¹⁶)^(2/3) = 1.41 mₑ.

With four different tenths of the k-points left out of the fit, though never the two at the edges, the conductivity mass is 0.2557, 0.2557, 0.2558 and 0.2558. Its largest change, 4.4×10⁻⁴ mₑ, is taken as the error from the sampling.

For electrons at 300 K, BoltzTraP2 returned these densities and conductivities, with σ/τ in 10¹⁶ S/(m s):

| Fermi level into the band (eV) | Electrons per cm³ | xx | xy | xz | yy | yz | zz |
| --- | --- | --- | --- | --- | --- | --- | --- |
| −0.213 | 1.38×10¹⁶ | 0.0041 | 0.0292 | 0.0036 | 0.4758 | 0.0061 | 0.0111 |
| −0.193 | 2.98×10¹⁶ | 0.0090 | 0.0632 | 0.0077 | 1.0316 | 0.0131 | 0.0241 |
| −0.173 | 6.47×10¹⁶ | 0.0195 | 0.1370 | 0.0168 | 2.2356 | 0.0285 | 0.0522 |
| −0.153 | 1.40×10¹⁷ | 0.0422 | 0.2969 | 0.0363 | 4.8433 | 0.0617 | 0.1132 |
| −0.133 | 3.03×10¹⁷ | 0.0914 | 0.6427 | 0.0786 | 10.4855 | 0.1335 | 0.2451 |
| −0.113 | 6.56×10¹⁷ | 0.1975 | 1.3893 | 0.1699 | 22.6673 | 0.2884 | 0.5298 |
| −0.093 | 1.41×10¹⁸ | 0.4251 | 2.9933 | 0.3662 | 48.8481 | 0.6214 | 1.1420 |
| −0.073 | 3.03×10¹⁸ | 0.9080 | 6.4049 | 0.7839 | 104.5740 | 1.3290 | 2.4457 |
| −0.053 | 6.41×10¹⁸ | 1.9083 | 13.5124 | 1.6548 | 220.8490 | 2.8011 | 5.1689 |
| −0.033 | 1.32×10¹⁹ | 3.8874 | 27.7322 | 3.3991 | 454.1980 | 5.7333 | 10.6422 |
| −0.013 | 2.61×10¹⁹ | 7.4974 | 54.2001 | 6.6432 | 891.1650 | 11.1186 | 20.8989 |
| +0.007 | 4.80×10¹⁹ | 13.3209 | 98.2908 | 11.9907 | 1626.9200 | 19.7389 | 38.0679 |
| +0.027 | 8.12×10¹⁹ | 21.3927 | 162.1160 | 19.4323 | 2710.1000 | 30.9499 | 62.6512 |

Between those rows, the 1.0×10¹⁷ electrons per cm³ of a net doping of 10¹⁷ have this σ/τ, in the same unit:

```
    0.0301     0.2119     0.0259
    0.2119     3.4563     0.0440
    0.0259     0.0440     0.0808
```

Dividing by ne²/mₑ = 0.2818, also in that unit, gives 1/m in 1/mₑ:

```
    0.107     0.752     0.092
    0.752    12.265     0.156
    0.092     0.156     0.287
```

Its principal masses are 0.081 along [0 1 0], 3.2 along [0 0 1] and 30 along (0.95, −0.05, −0.31). The conductivity mass of grains side by side is their harmonic mean, 0.237 mₑ. The Fermi level lies 0.162 eV from the edge, inside the gap, where one parabolic band of free electrons would hold 4.81×10¹⁶ per cm³. The density-of-states mass is therefore (1.00×10¹⁷/4.81×10¹⁶)^(2/3) = 1.63 mₑ.

With four different tenths of the k-points left out of the fit, though never the two at the edges, the conductivity mass is 0.2374, 0.2370, 0.2372 and 0.2370. Its largest change, 4.2×10⁻⁴ mₑ, is taken as the error from the sampling. BoltzTraP2's four fits and sums, for both carriers, took 37 s on 4 CPUs (Intel Xeon @ 2.80GHz).

Hotter carriers reach further from the edge, where a band is no longer a parabola and other valleys begin:

| Carriers | T (K) | Lightest | Middle | Heaviest | Conductivity mass | Density-of-states mass |
| --- | --- | --- | --- | --- | --- | --- |
| holes | 300 | 0.0891 | 1.96 | over 30 | 0.255 | 1.41 |
| holes | 600 | 0.101 | 3.05 | over 30 | 0.293 | 1.35 |
| holes | 900 | 0.112 | 4.44 | over 30 | 0.326 | 1.27 |
| electrons | 300 | 0.0812 | 3.21 | 29.7 | 0.237 | 1.63 |
| electrons | 600 | 0.0904 | 4.26 | over 30 | 0.265 | 1.48 |
| electrons | 900 | 0.103 | 5.52 | 15.3 | 0.300 | 1.38 |

### The undoped crystal

A band holds carriers as N = 2(m kT/2πħ²)^(3/2) levels at its edge would, with m the density-of-states mass above. Heat then excites nᵢ = √(N_c N_v) exp(−E_g/2kT) of each kind. The gap is 0.791 + 0.612 = 1.403 eV, with the correction from the dielectric-dependent hybrid of r²SCAN, and is kept at its value for atoms at rest. Hybrids differ in how much exact exchange they mix in, and so in the gap. In the calculation of this polymorph's optics, HSE06 widens it by 0.974 − 0.785 = 0.189 eV. That would multiply nᵢ at 300 K by exp((0.612 − 0.189) eV/2kT), which is about 3600, and shows how uncertain nᵢ is.

| T (K) | N_c (per cm³) | N_v (per cm³) | E_g/2kT | nᵢ (per cm³) | Fermi level above the valence top (eV) |
| --- | --- | --- | --- | --- | --- |
| 300 | 5.22×10¹⁹ | 4.20×10¹⁹ | 27.14 | 7.68×10⁷ | 0.699 |
| 600 | 1.28×10²⁰ | 1.11×10²⁰ | 13.57 | 1.53×10¹⁴ | 0.698 |
| 900 | 2.10×10²⁰ | 1.87×10²⁰ | 9.05 | 2.34×10¹⁶ | 0.697 |

### The Hall effect

With one kind of carrier alone, a Hall measurement gives n/r in place of the carriers' density n. With one time between collisions, the factor r is 1 for a single parabolic band, and departs from it where bands are warped or where light and heavy carriers conduct together. The sums were taken on a mesh of 75×63×55. For each carrier, S is the sum of v²(−∂f/∂E) along an axis, in 1/mₑ, and A is that of the slopes times the band's curvature in the plane of two axes, in 1/mₑ². For a field along axis 3, r₃ = A₁₂/(S₁S₂), and likewise for the others. None is given where the carriers would have to move along an axis with a mass over 3, since they would hop. A time that changes with energy would raise r. The fit and these sums took 14 s on 16 CPUs (Intel Xeon @ 2.80GHz).

For holes, axes 1, 2 and 3 lie along [0 −1 0], [0 0 1] and (0.95, −0.06, −0.29).

| T (K) | Per cm³ | S₁ | S₂ | S₃ | A₂₃ | A₁₃ | A₁₂ | r₃ |
| --- | --- | --- | --- | --- | --- | --- | --- | --- |
| 300 | 10¹⁷ | 11.21 | 0.5112 | 0.01736 | 0.007481 | 0.1844 | 5.844 | 1.02 |
| 300 | 10¹⁹ | 11.15 | 0.5019 | 0.01614 | 0.006587 | 0.1684 | 5.708 | 1.02 |
| 300 | 10²⁰ | 10.52 | 0.4126 | 0.01029 | 0.002200 | 0.09107 | 4.456 | 1.03 |
| 600 | 10¹⁷ | 9.898 | 0.3295 | 0.009628 | 0.002304 | 0.08449 | 3.497 | 1.08 |
| 600 | 10¹⁹ | 9.854 | 0.3234 | 0.009376 | 0.002135 | 0.08123 | 3.418 | 1.08 |
| 600 | 10²⁰ | 9.460 | 0.2696 | 0.007623 | 0.001043 | 0.05885 | 2.739 | 1.09 |
| 900 | 10¹⁷ | 8.962 | 0.2294 | 0.006898 | 0.001093 | 0.05216 | 2.296 | 1.14 |
| 900 | 10¹⁹ | 8.929 | 0.2256 | 0.006786 | 0.001035 | 0.05080 | 2.250 | 1.14 |
| 900 | 10²⁰ | 8.637 | 0.1929 | 0.005905 | 6.308×10⁻⁴ | 0.04027 | 1.856 | 1.14 |

### Limits

A mass's error bar is its largest change when a tenth of the k-points is left out of the fit. That covers the sampling alone, and not the functional or the model. Along (0.96, −0.06, −0.29) the holes' mass is over 3, so their motion that way would be by hopping, and band transport's values along it aren't to be believed. Along [0 0 1] and (0.95, −0.05, −0.31) the electrons' mass is over 3, so their motion that way would be by hopping, and band transport's values along it aren't to be believed. Spin–orbit coupling is left out of S148, though heavy elements make up much of a band edge in the run that relaxed the cell, so that side's mass is uncertain. No Boltzmann mobility is given. It would need the static permittivity and the elastic constants of this cell from DFT. Whether the crystal can be doped is a question for its defects.

## Thermoelectric transport in CsRbZn3AuH9 (S148)

The bands are VASP's, in r²SCAN, with a Hubbard U where the polymorph has one.

The values are those of state S148, which stands for the polymorph. The bands, and any rates of scattering, are those of the calculation of the carriers.

### From the bands alone

The Seebeck coefficient S is the mean entropy that a carrier takes with it, over its charge. It depends on how the time between collisions changes with energy, and not on its size, so with few carriers, all of one kind, the bands nearly settle it. Rigid bands are filled to each doping. Two simple models show how much it hangs on the scattering: one time for all carriers, and a rate in proportion to the density of states, as sound waves give. σ/τ is the conductivity for each second of that one time. A mean S is tr(σS)/tr σ, in which each direction counts by its conductivity, so off-diagonal terms can put it outside the three entries shown. The second model's rate can turn the sign of S, which is that model's doing and no prediction. Where heat excites about as many carriers as the doping gives, electrons and holes cancel in S, which then hangs on the gap and on the ratio of their times.

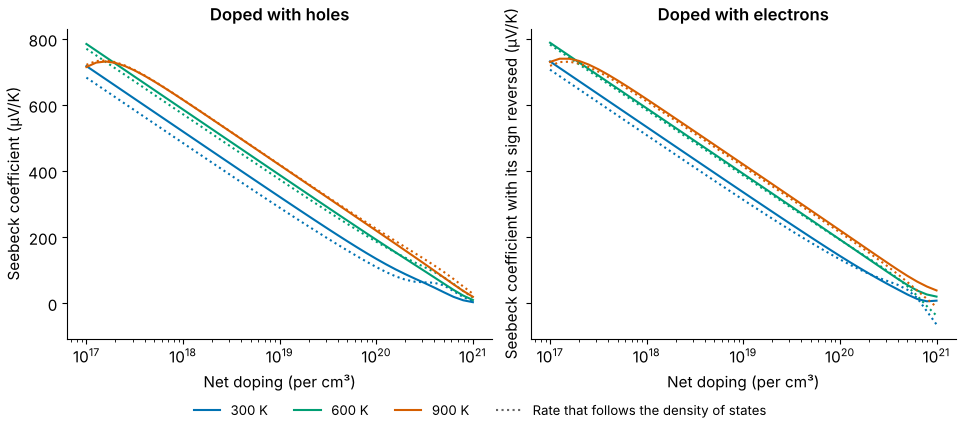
The Seebeck coefficient of CsRbZn3AuH9 (S148) from its bands alone, for grains side by side. Solid lines give every carrier the same time between collisions, and dotted ones a rate of scattering in proportion to the density of states.

With holes, BoltzTraP2's sums give the following, with S in μV/K:

| T (K) | Net doping per cm³ | Fermi level into the band (eV) | S xx | S yy | S zz | Mean S | Mean S in the second model | σ/τ (S/(m s)) |
| --- | --- | --- | --- | --- | --- | --- | --- | --- |
| 300 | 10¹⁷ | −0.156 | +647 | +721 | +699 | +718 | +683 | 1.10×10¹⁶ |
| 300 | 3×10¹⁷ | −0.128 | +553 | +627 | +605 | +624 | +589 | 3.31×10¹⁶ |
| 300 | 10¹⁸ | −0.096 | +449 | +523 | +501 | +520 | +485 | 1.10×10¹⁷ |
| 300 | 3×10¹⁸ | −0.068 | +355 | +429 | +406 | +426 | +391 | 3.30×10¹⁷ |
| 300 | 10¹⁹ | −0.035 | +254 | +326 | +302 | +323 | +290 | 1.10×10¹⁸ |
| 300 | 3×10¹⁹ | −0.002 | +167 | +233 | +207 | +230 | +200 | 3.24×10¹⁸ |
| 300 | 10²⁰ | +0.045 | +88 | +138 | +102 | +135 | +110 | 1.03×10¹⁹ |
| 300 | 3×10²⁰ | +0.116 | +25 | +70 | +1 | +65 | +64 | 2.69×10¹⁹ |
| 300 | 10²¹ | +0.365 | −6 | +5 | −19 | +4 | +7 | 5.59×10¹⁹ |
| 600 | 10¹⁷ | −0.363 | +728 | +790 | +738 | +785 | +771 | 9.62×10¹⁵ |
| 600 | 3×10¹⁷ | −0.306 | +633 | +695 | +643 | +691 | +676 | 2.88×10¹⁶ |
| 600 | 10¹⁸ | −0.243 | +529 | +592 | +539 | +587 | +572 | 9.61×10¹⁶ |
| 600 | 3×10¹⁸ | −0.186 | +435 | +497 | +445 | +492 | +478 | 2.88×10¹⁷ |
| 600 | 10¹⁹ | −0.123 | +332 | +393 | +340 | +389 | +375 | 9.57×10¹⁷ |
| 600 | 3×10¹⁹ | −0.062 | +239 | +299 | +244 | +295 | +283 | 2.84×10¹⁸ |
| 600 | 10²⁰ | +0.012 | +140 | +198 | +136 | +193 | +187 | 9.15×10¹⁸ |
| 600 | 3×10²⁰ | +0.107 | +51 | +108 | +28 | +102 | +113 | 2.49×10¹⁹ |
| 600 | 10²¹ | +0.367 | −13 | +13 | −42 | +10 | +18 | 5.48×10¹⁹ |
| 900 | 10¹⁷ | −0.580 | +135 | +710 | +670 | +715 | +722 | 9.58×10¹⁵ |
| 900 | 3×10¹⁷ | −0.498 | +574 | +712 | +651 | +708 | +710 | 2.62×10¹⁶ |
| 900 | 10¹⁸ | −0.405 | +558 | +621 | +558 | +616 | +617 | 8.65×10¹⁶ |
| 900 | 3×10¹⁸ | −0.320 | +469 | +527 | +464 | +522 | +523 | 2.59×10¹⁷ |
| 900 | 10¹⁹ | −0.225 | +366 | +424 | +360 | +419 | +420 | 8.61×10¹⁷ |
| 900 | 3×10¹⁹ | −0.137 | +272 | +329 | +264 | +324 | +326 | 2.56×10¹⁸ |
| 900 | 10²⁰ | −0.031 | +168 | +226 | +156 | +220 | +226 | 8.30×10¹⁸ |
| 900 | 3×10²⁰ | +0.091 | +73 | +130 | +49 | +124 | +138 | 2.29×10¹⁹ |
| 900 | 10²¹ | +0.371 | −14 | +23 | −49 | +20 | +29 | 5.29×10¹⁹ |

With four different tenths of the k-points left out of the fit, the mean S at 300 K and 10¹⁹ holes per cm³ is +322.5, +322.6, +322.6 and +322.6.

With electrons, BoltzTraP2's sums give the following, with S in μV/K:

| T (K) | Net doping per cm³ | Fermi level into the band (eV) | S xx | S yy | S zz | Mean S | Mean S in the second model | σ/τ (S/(m s)) |
| --- | --- | --- | --- | --- | --- | --- | --- | --- |
| 300 | 10¹⁷ | −0.162 | −688 | −737 | −729 | −732 | −707 | 1.19×10¹⁶ |
| 300 | 3×10¹⁷ | −0.133 | −593 | −642 | −634 | −638 | −613 | 3.57×10¹⁶ |
| 300 | 10¹⁸ | −0.102 | −490 | −539 | −530 | −534 | −509 | 1.19×10¹⁷ |
| 300 | 3×10¹⁸ | −0.073 | −396 | −444 | −435 | −439 | −415 | 3.56×10¹⁷ |
| 300 | 10¹⁹ | −0.041 | −294 | −341 | −331 | −336 | −313 | 1.18×10¹⁸ |
| 300 | 3×10¹⁹ | −0.009 | −205 | −248 | −236 | −243 | −224 | 3.52×10¹⁸ |
| 300 | 10²⁰ | +0.036 | −118 | −148 | −128 | −144 | −133 | 1.14×10¹⁹ |
| 300 | 3×10²⁰ | +0.107 | −45 | −61 | −21 | −61 | −69 | 3.09×10¹⁹ |
| 300 | 10²¹ | +0.326 | −189 | −2 | −87 | −8 | +64 | 5.70×10¹⁹ |
| 600 | 10¹⁷ | −0.370 | −879 | −791 | −763 | −789 | −783 | 1.06×10¹⁶ |
| 600 | 3×10¹⁷ | −0.313 | −787 | −696 | −669 | −694 | −689 | 3.19×10¹⁶ |
| 600 | 10¹⁸ | −0.251 | −685 | −592 | −565 | −591 | −585 | 1.06×10¹⁷ |
| 600 | 3×10¹⁸ | −0.193 | −591 | −498 | −470 | −496 | −490 | 3.19×10¹⁷ |
| 600 | 10¹⁹ | −0.130 | −490 | −394 | −366 | −392 | −387 | 1.06×10¹⁸ |
| 600 | 3×10¹⁹ | −0.070 | −404 | −299 | −270 | −297 | −293 | 3.16×10¹⁸ |
| 600 | 10²⁰ | +0.005 | −330 | −194 | −162 | −193 | −193 | 1.02×10¹⁹ |
| 600 | 3×10²⁰ | +0.100 | −322 | −98 | −60 | −98 | −101 | 2.80×10¹⁹ |
| 600 | 10²¹ | +0.304 | −208 | −12 | −81 | −21 | +37 | 5.57×10¹⁹ |
| 900 | 10¹⁷ | −0.589 | −1037 | −732 | −684 | −731 | −719 | 1.03×10¹⁶ |
| 900 | 3×10¹⁷ | −0.508 | −960 | −712 | −684 | −712 | −705 | 2.85×10¹⁶ |
| 900 | 10¹⁸ | −0.415 | −858 | −618 | −593 | −618 | −612 | 9.38×10¹⁶ |
| 900 | 3×10¹⁸ | −0.329 | −764 | −524 | −499 | −524 | −518 | 2.81×10¹⁷ |
| 900 | 10¹⁹ | −0.235 | −661 | −421 | −396 | −421 | −414 | 9.34×10¹⁷ |
| 900 | 3×10¹⁹ | −0.146 | −568 | −326 | −300 | −326 | −319 | 2.78×10¹⁸ |
| 900 | 10²⁰ | −0.042 | −469 | −221 | −196 | −221 | −215 | 8.99×10¹⁸ |
| 900 | 3×10²⁰ | +0.077 | −375 | −124 | −105 | −126 | −116 | 2.44×10¹⁹ |
| 900 | 10²¹ | +0.282 | −205 | −29 | −83 | −39 | +10 | 5.20×10¹⁹ |

With four different tenths of the k-points left out of the fit, the mean S at 300 K and 10¹⁹ electrons per cm³ is −336.3, −336.3, −335.7 and −335.6.

### Limits

The error bar on a Seebeck coefficient from the bands alone is its largest change when a tenth of the k-points is left out of the fit. That covers the sampling alone, and not the functional or the model. Along (0.96, −0.06, −0.29) the holes' mass is over 3, so their motion that way would be by hopping, and band transport's values along it aren't to be believed. Along [0 0 1] and (0.95, −0.05, −0.31) the electrons' mass is over 3, so their motion that way would be by hopping, and band transport's values along it aren't to be believed. Spin–orbit coupling is left out of S148, though heavy elements make up much of a band edge in the run that relaxed the cell, so that side's mass is uncertain. No power factor is given. It would need the static permittivity and the elastic constants of this cell from DFT. The bands are taken as rigid, and as they are at 0 K. Whether the crystal can be doped so far, or survives these temperatures, isn't decided here.
